# Simulated properties of K2CrPdO5, polymorph S2

The nominal charges in K2CrPdO5 are K +1, Cr +6, Pd +2 and O -2. A structure search gave the polymorphs and their orderings their names. “The learned potential” is the interatomic potential of that search. Our DFT code, like VASP, is a plane-wave DFT code. These logs supplement a report on the compound, whose other calculations supply the inputs that aren't derived here.

S2, an ordered state, as relaxed in r²SCAN+rVV10 with no U, in fractional coordinates:
P-1; a 5.520, b 8.312, c 13.409, α 79.5, β 85.4, γ 86.9
K 2i 0.218 0.855 0.517
K 2i 0.736 0.644 0.358
K 2i 0.763 0.833 0.060
K 2i 0.229 0.780 0.811
Cr 2i 0.210 0.919 0.230
Cr 2i 0.702 0.628 0.608
Pd 1e 0.500 0.500 0.000
Pd 1c 0.000 0.500 0.000
Pd 2i 0.189 0.537 0.175
O 2i 0.926 0.002 0.676
O 2i 0.131 0.724 0.248
O 2i 0.493 0.073 0.774
O 2i 0.106 0.011 0.122
O 2i 0.093 0.381 0.305
O 2i 0.573 0.359 0.339
O 2i 0.730 0.465 0.556
O 2i 0.740 0.791 0.519
O 2i 0.756 0.637 0.911
O 2i 0.233 0.666 0.032
K has 5 or 7 O at 2.57–3.03 Å; Cr has 4 O at 1.63–1.68 Å; Pd has 4 O at 1.98–2.06 Å.
By those neighbours, the K polyhedra share corners, edges and faces with one another and form a three-dimensional network; no two Cr share an anion; the Pd polyhedra share edges with one another and form chains. All the bonds between cations and anions together form a three-dimensional network.

A calculation below may use another cell or other axes, or relax the structure again.

## Magnetism of K2CrPdO5, polymorph S2

These runs look for the magnetic ground state. They fix a Hubbard U, try several fillings of the open shells, and go on to compare spin orders where there are any to compare.

Starting structure, polymorph S2, as r²SCAN+rVV10 relaxed it
atoms  volume (Å³ an atom)
36     16.739

Our DFT code, linear response in r²SCAN+U, polymorph S2, in a first state, with U in = Pd 4.0 eV, cell repeated 2×1×1
Crystal: 72 atoms, lattice volume = 1205.192 Å³
Pd (atom 32 and its equivalents): n₀ = 8.8234, χ₀ = -0.1564 eV⁻¹, χ = -0.0954 eV⁻¹, U = 4.086 eV
Pd (atom 33 and its equivalents): n₀ = 8.8597, χ₀ = -0.1584 eV⁻¹, χ = -0.0952 eV⁻¹, U = 4.193 eV
Pd (atom 34 and its equivalents): n₀ = 8.7683, χ₀ = -0.1566 eV⁻¹, χ = -0.0939 eV⁻¹, U = 4.262 eV

U by element, polymorph S2. The U used comes from the state before the last search, as the mean over that element's sites, and the last column is how far it moves when recalculated in that search's lowest state
element  U used (eV)  from             change (eV)
Pd       4.2          linear response  no usable value

Occupation-matrix control in r²SCAN+U, polymorph S2, Pd with 8 electrons: 12 of 12 starts converged, and the lowest 12 end within 1 meV an ion of each other
above lowest (eV an ion)  gap (eV)  moments (μB)
0.0000                    1.65      Pd |m| 0.00 to 0.00

Our DFT code, U-ramping in r²SCAN+U, polymorph S2 (some columns)
ramp step   1: up U = 0.0000 eV  F+E_penalty+E_count = -65194.49287693 eV  (n_scf = 23, accepted)
ramp step   2: up U = 0.2500 eV  F+E_penalty+E_count = -65194.13748867 eV  (n_scf = 12, accepted)
ramp step   3: up U = 0.5000 eV  F+E_penalty+E_count = -65193.78494276 eV  (n_scf = 12, accepted)
ramp step   4: up U = 1.0000 eV  F+E_penalty+E_count = -65193.08797718 eV  (n_scf = 13, accepted)
ramp step   5: up U = 1.5000 eV  F+E_penalty+E_count = -65192.40121601 eV  (n_scf = 13, accepted)
ramp step   6: up U = 2.2500 eV  F+E_penalty+E_count = -65191.38867931 eV  (n_scf = 13, accepted)
ramp step   7: up U = 3.0000 eV  F+E_penalty+E_count = -65190.39537875 eV  (n_scf = 13, accepted)
ramp step   8: up U = 3.7500 eV  F+E_penalty+E_count = -65189.41942227 eV  (n_scf = 13, accepted)
ramp step   9: up U = 4.2000 eV  F+E_penalty+E_count = -65188.84147334 eV  (n_scf = 12, accepted)

The routes to the ground state at that U, polymorph S2. Each is named for its start, which the run is free to leave. The fillings tried have the nominal charge's count of electrons, or one within an electron of it. Where none of them beat the state that the search began with, an element's lowest filling is that state's
route                          E (eV)        gap (eV)  moments (μB)
lowest of all                  -65188.84147  1.651     Pd -0.00,+0.00,-0.00,-0.00
each element's lowest filling  -65188.84147  1.651     Pd +0.00,-0.00,-0.00,-0.00
Our code's search              -65188.84147  1.651     Pd +0.00,+0.00,+0.00,+0.00
U-ramping                      -65188.84147  1.651     Pd -0.00,+0.00,-0.00,-0.00

### Limits

An order is the lowest only among the collinear ones that were tried, and on the one state of the open shells that they started from. Any temperature is for classical spins with fitted couplings. For an open f shell that isn't half filled, those leave out the shell's large anisotropy, and the temperature is no prediction.

## Charges and bonding of K2CrPdO5 in polymorph S2

It is one ordered structure, in space group P-1.

Bader's analysis divides space at the surfaces across which the electron density has no gradient, so that each nucleus has a basin. The basins were found in the density of all electrons, rebuilt from the projector-augmented waves, with the weights of Yu and Trinkle in critic2. The smooth valence density was then added up in them, since a grid can't resolve the cusps at the nuclei.

The cell has 36 atoms, and these vectors in Å, which fix the axes x, y and z and all fractional coordinates: a₁ = (5.5203, -0.0002, -0.0101); a₂ = (0.4567, 8.2999, 0.0059); a₃ = (1.1065, 2.3686, 13.1518). The density is that of r²SCAN+rVV10 in VASP at 600 eV, on a 3×2×2 mesh of k-points, and is tabulated on a grid of 80×120×192 points.

```
       N       E                     dE             d eps       ncg     rms          rms(c)
DAV:   1    -0.395342738283E+03   -0.39534E+03   -0.89486E+00  5632   0.402E+01    0.169E+01
DAV:   2    -0.405307772208E+03   -0.99650E+01   -0.48163E+01  5520   0.124E+02    0.254E+01
DAV:   3    -0.393783349776E+03    0.11524E+02   -0.73837E+00  5864   0.519E+01    0.775E+00
DAV:   4    -0.393295835425E+03    0.48751E+00   -0.13786E+00  6064   0.139E+01    0.470E+00
DAV:   5    -0.393125399159E+03    0.17044E+00   -0.30275E-01  6152   0.711E+00    0.348E+00
DAV:   6    -0.392997511195E+03    0.12789E+00   -0.15395E-01  6144   0.551E+00    0.216E+00
DAV:   7    -0.392950556590E+03    0.46955E-01   -0.10769E-01  6024   0.405E+00    0.121E+00
DAV:   8    -0.392942631564E+03    0.79250E-02   -0.33432E-02  6128   0.239E+00    0.605E-01
DAV:   9    -0.392943211681E+03   -0.58012E-03   -0.95060E-03  6040   0.771E-01    0.393E-01
DAV:  10    -0.392942691688E+03    0.51999E-03   -0.27139E-03  5592   0.768E-01    0.189E-01
DAV:  11    -0.392942670326E+03    0.21362E-04   -0.13667E-03  5784   0.231E-01    0.644E-02
DAV:  12    -0.392942684097E+03   -0.13771E-04   -0.22379E-04  5088   0.109E-01    0.511E-02
DAV:  13    -0.392942686047E+03   -0.19509E-05   -0.81148E-06  2472   0.390E-02
   1 F= -.39294269E+03 E0= -.39294269E+03  d E =-.151557E-15
```

This is critic2's table, with the atoms in order of atomic number. Volumes are in bohr³, each of 0.14818 Å³. The last column has the valence electrons in each basin, and the columns cp, ncp and mult, which label the sites, aren't used. Nor are Pop and Lap, the sums of the whole density and its Laplacian, which the cusps spoil.

```
* Integrated atomic properties
# Integrable properties 1 to 4
# Id   cp   ncp   Name  Z   mult     Volume            Pop             Lap          electrons
  1    1    1      O    8   --   1.28589995E+02  8.96032679E+00 -2.03031035E-01  6.90954772E+00
  2    2    1      O    8   --   1.28589995E+02  8.96032679E+00 -2.03031035E-01  6.90954772E+00
  3    3    2      O    8   --   9.65736650E+01  8.92052260E+00  1.67985401E+00  6.95868381E+00
  4    4    3      O    8   --   1.43587303E+02  8.91276503E+00  9.83850615E-01  6.96387549E+00
  5    5    4      O    8   --   1.16934440E+02  8.87950546E+00 -7.18758238E-01  6.93534341E+00
  6    6    2      O    8   --   9.65736650E+01  8.92052260E+00  1.67985401E+00  6.95868381E+00
  7    7    5      O    8   --   9.95853483E+01  8.86625371E+00 -2.27623739E+00  6.92184956E+00
  8    8    5      O    8   --   9.95853483E+01  8.86625371E+00 -2.27623741E+00  6.92184956E+00
  9    9    6      O    8   --   1.13699909E+02  9.04420122E+00 -1.21008356E+00  6.92855214E+00
  10   10   7      O    8   --   1.14319260E+02  8.87353996E+00  4.70085789E-01  6.90186138E+00
  11   11   8      O    8   --   1.23804424E+02  8.96357975E+00 -1.75457570E+00  6.96825087E+00
  12   12   7      O    8   --   1.14319260E+02  8.87353996E+00  4.70085770E-01  6.90186138E+00
  13   13   6      O    8   --   1.13699909E+02  9.04420122E+00 -1.21008353E+00  6.92855214E+00
  14   14   8      O    8   --   1.23804424E+02  8.96357975E+00 -1.75457570E+00  6.96825087E+00
  15   15   9      O    8   --   9.23419128E+01  8.84717082E+00 -1.70465452E+00  6.89429524E+00
  16   16   10     O    8   --   1.00080759E+02  8.95012121E+00 -3.56024500E+00  6.91811960E+00
  17   17   10     O    8   --   1.00080759E+02  8.95012121E+00 -3.56024500E+00  6.91811960E+00
  18   18   9      O    8   --   9.23419128E+01  8.84717082E+00 -1.70465452E+00  6.89429524E+00
  19   19   3      O    8   --   1.43587303E+02  8.91276503E+00  9.83850615E-01  6.96387549E+00
  20   20   4      O    8   --   1.16934440E+02  8.87950546E+00 -7.18758238E-01  6.93534341E+00
  21   21   11     K    19  --   1.38676545E+02  1.74752291E+01  1.41308962E-01  8.11574900E+00
  22   22   12     K    19  --   1.31204444E+02  1.79394912E+01  7.62385069E-02  8.12795992E+00
  23   23   12     K    19  --   1.31204444E+02  1.79394912E+01  7.62385070E-02  8.12795992E+00
  24   24   11     K    19  --   1.38676545E+02  1.74752291E+01  1.41308962E-01  8.11574900E+00
  25   25   13     K    19  --   1.43618508E+02  1.80438961E+01 -5.46329191E+00  8.13142895E+00
  26   26   14     K    19  --   1.35062977E+02  1.75650198E+01 -1.37128446E+00  8.12544296E+00
  27   27   14     K    19  --   1.35062977E+02  1.75650198E+01 -1.37128446E+00  8.12544296E+00
  28   28   13     K    19  --   1.43618508E+02  1.80438961E+01 -5.46329191E+00  8.13142895E+00
  29   29   15     Cr   24  --   5.19133787E+01  2.18389810E+01 -4.34719066E-01  1.18768693E+01
  30   30   15     Cr   24  --   5.19133787E+01  2.18389810E+01 -4.34719066E-01  1.18768693E+01
  31   31   16     Cr   24  --   4.99539057E+01  2.12497871E+01 -1.80841259E-01  1.18906728E+01
  32   32   16     Cr   24  --   4.99539057E+01  2.12497871E+01 -1.80841245E-01  1.18906728E+01
  33   33   17     Pd   46  --   1.26476200E+02  3.27170602E+02  1.11954958E+01  1.72688867E+01
  34   34   18     Pd   46  --   1.16075736E+02  3.27215290E+02  1.43252437E+01  1.73142595E+01
  35   35   19     Pd   46  --   1.32033886E+02  4.33994642E+01  2.76601454E+00  1.71399272E+01
  36   36   19     Pd   46  --   1.32033886E+02  4.33994642E+01  2.76601446E+00  1.71399272E+01
------------------------------------------------------------------------------------------------
  Sum                            4.06651326E+03  1.14784560E+03 -8.76689832E-11  3.20000005E+02
```

critic2 took 5.9 s, reading the grids included, with 16 threads (Intel(R) Xeon(R) Processor @ 2.80GHz).

The basins hold 320.000 of the cell's 320 valence electrons, and fill 602.59 of its 602.60 Å³. An atom's charge is the valence count that the calculation gives it, less the electrons N in its basin. Its radius is that of a sphere of the basin's volume.

| Site | Atoms | Fractional position | Valence | N | Charge (e) | Volume (Å³) | Radius (Å) |
| --- | --- | --- | --- | --- | --- | --- | --- |
| K1 | 2 | 0.218 0.855 0.517 | 9 | 8.116 | +0.884 | 20.55 | 1.70 |
| K2 | 2 | 0.736 0.644 0.358 | 9 | 8.128 | +0.872 | 19.44 | 1.67 |
| K3 | 2 | 0.763 0.833 0.060 | 9 | 8.131 | +0.869 | 21.28 | 1.72 |
| K4 | 2 | 0.229 0.780 0.811 | 9 | 8.125 | +0.875 | 20.01 | 1.68 |
| Cr1 | 2 | 0.210 0.919 0.230 | 14 | 11.877 | +2.123 | 7.69 | 1.22 |
| Cr2 | 2 | 0.702 0.628 0.608 | 14 | 11.891 | +2.109 | 7.40 | 1.21 |
| Pd1 | 1 | 0.500 0.500 0.000 | 18 | 17.269 | +0.731 | 18.74 | 1.65 |
| Pd2 | 1 | 0.000 0.500 0.000 | 18 | 17.314 | +0.686 | 17.20 | 1.60 |
| Pd3 | 2 | 0.189 0.537 0.175 | 18 | 17.140 | +0.860 | 19.57 | 1.67 |
| O1 | 2 | 0.926 0.002 0.676 | 6 | 6.910 | -0.910 | 19.06 | 1.66 |
| O2 | 2 | 0.131 0.724 0.248 | 6 | 6.959 | -0.959 | 14.31 | 1.51 |
| O3 | 2 | 0.493 0.073 0.774 | 6 | 6.964 | -0.964 | 21.28 | 1.72 |
| O4 | 2 | 0.106 0.011 0.122 | 6 | 6.935 | -0.935 | 17.33 | 1.61 |
| O5 | 2 | 0.093 0.381 0.305 | 6 | 6.922 | -0.922 | 14.76 | 1.52 |
| O6 | 2 | 0.573 0.359 0.339 | 6 | 6.929 | -0.929 | 16.85 | 1.59 |
| O7 | 2 | 0.730 0.465 0.556 | 6 | 6.902 | -0.902 | 16.94 | 1.59 |
| O8 | 2 | 0.740 0.791 0.519 | 6 | 6.968 | -0.968 | 18.35 | 1.64 |
| O9 | 2 | 0.756 0.637 0.911 | 6 | 6.894 | -0.894 | 13.68 | 1.48 |
| O10 | 2 | 0.233 0.666 0.032 | 6 | 6.918 | -0.918 | 14.83 | 1.52 |

For an error bar the charges were found again in r²SCAN with lighter settings: 500 eV, a 2×2×1 mesh, a grid of 72×100×160 points and no rVV10.

```
* Integrated atomic properties
# Integrable properties 1 to 4
# Id   cp   ncp   Name  Z   mult     Volume            Pop             Lap          electrons
  1    1    1      O    8   --   1.27762353E+02  8.87488294E+00  1.61559574E-01  6.90455777E+00
  2    2    1      O    8   --   1.27762353E+02  8.87488294E+00  1.61559574E-01  6.90455777E+00
  3    3    2      O    8   --   9.60083532E+01  8.88132640E+00 -2.26859157E+00  6.95287196E+00
  4    4    3      O    8   --   1.44678232E+02  8.90858838E+00 -1.97025565E+00  6.96205273E+00
  5    5    4      O    8   --   1.16303254E+02  8.88298647E+00  9.97140657E-01  6.93040434E+00
  6    6    2      O    8   --   9.60083532E+01  8.88132640E+00 -2.26859157E+00  6.95287196E+00
  7    7    5      O    8   --   9.94701370E+01  8.99704461E+00 -1.20070877E+01  6.91730768E+00
  8    8    5      O    8   --   9.94701370E+01  8.99704461E+00 -1.20070877E+01  6.91730768E+00
  9    9    6      O    8   --   1.13797999E+02  8.98633667E+00  5.71439020E-01  6.92449102E+00
  10   10   7      O    8   --   1.14218088E+02  8.83847960E+00 -9.08002335E-01  6.89702499E+00
  11   11   8      O    8   --   1.23633814E+02  9.05843191E+00  1.57391943E+00  6.96305847E+00
  12   12   7      O    8   --   1.14218088E+02  8.83847960E+00 -9.08002363E-01  6.89702499E+00
  13   13   6      O    8   --   1.13797999E+02  8.98633667E+00  5.71439043E-01  6.92449102E+00
  14   14   8      O    8   --   1.23633814E+02  9.05843191E+00  1.57391943E+00  6.96305847E+00
  15   15   9      O    8   --   9.21257575E+01  8.82005877E+00 -4.39459378E+00  6.89392271E+00
  16   16   10     O    8   --   9.99397150E+01  8.92136972E+00  2.89977060E+01  6.91804241E+00
  17   17   10     O    8   --   9.99397150E+01  8.92136972E+00  2.89977060E+01  6.91804241E+00
  18   18   9      O    8   --   9.21257575E+01  8.82005877E+00 -4.39459378E+00  6.89392271E+00
  19   19   3      O    8   --   1.44678232E+02  8.90858838E+00 -1.97025565E+00  6.96205273E+00
  20   20   4      O    8   --   1.16303254E+02  8.88298647E+00  9.97140657E-01  6.93040434E+00
  21   21   11     K    19  --   1.38756967E+02  1.71623022E+01  3.68541935E-01  8.11536911E+00
  22   22   12     K    19  --   1.31510016E+02  1.75762442E+01  1.77808423E+00  8.12818710E+00
  23   23   12     K    19  --   1.31510016E+02  1.75762442E+01  1.77808423E+00  8.12818710E+00
  24   24   11     K    19  --   1.38756967E+02  1.71623022E+01  3.68541934E-01  8.11536911E+00
  25   25   13     K    19  --   1.43856473E+02  1.76169010E+01 -1.74609569E+01  8.13105560E+00
  26   26   14     K    19  --   1.35009434E+02  1.79448947E+01  3.56555758E+00  8.12409581E+00
  27   27   14     K    19  --   1.35009434E+02  1.79448947E+01  3.56555758E+00  8.12409581E+00
  28   28   13     K    19  --   1.43856473E+02  1.76169010E+01 -1.74609569E+01  8.13105560E+00
  29   29   15     Cr   24  --   5.24416468E+01  2.45045660E+01  6.52206686E-01  1.18963474E+01
  30   30   15     Cr   24  --   5.24416468E+01  2.45045660E+01  6.52206686E-01  1.18963474E+01
  31   31   16     Cr   24  --   5.03539248E+01  2.11136726E+01 -3.67358660E-01  1.19110606E+01
  32   32   16     Cr   24  --   5.03539248E+01  2.11136726E+01 -3.67358657E-01  1.19110606E+01
  33   33   17     Pd   46  --   1.27630741E+02  4.98072554E+02 -1.72727512E+01  1.72725135E+01
  34   34   18     Pd   46  --   1.16522181E+02  4.98113518E+02 -1.33787970E+02  1.73143608E+01
  35   35   19     Pd   46  --   1.31314004E+02  4.36826167E+01  7.62410523E+01  1.71367219E+01
  36   36   19     Pd   46  --   1.31314004E+02  4.36826167E+01  7.62410522E+01  1.71367219E+01
------------------------------------------------------------------------------------------------
  Sum                            4.06651326E+03  1.49372748E+03 -7.69531994E-10  3.20000018E+02
```

critic2 took 2.7 s, reading the grids included, with 16 threads (AMD EPYC).

Then they were found with those settings in the hybrid HSE06.

```
       N       E                     dE             d eps       ncg     rms          rms(c)
DAV:   1    -0.291865963252E+03   -0.29187E+03   -0.45954E+00  2460   0.236E+01    0.632E+00
DAV:   2    -0.291668561192E+03    0.19740E+00   -0.96598E-01  2900   0.139E+01    0.371E+00
DAV:   3    -0.291733178504E+03   -0.64617E-01   -0.18147E-01  2920   0.362E+00    0.340E+00
DAV:   4    -0.291703083292E+03    0.30095E-01   -0.63993E-02  2308   0.390E+00    0.246E+00
DAV:   5    -0.291705519541E+03   -0.24362E-02   -0.25066E-02  2516   0.139E+00    0.180E+00
DAV:   6    -0.291702738109E+03    0.27814E-02   -0.41579E-03  1500   0.124E+00    0.132E+00
DAV:   7    -0.291701855265E+03    0.88284E-03   -0.23348E-03  1216   0.619E-01    0.976E-01
DAV:   8    -0.291701343277E+03    0.51199E-03   -0.18062E-03  1108   0.479E-01    0.719E-01
DAV:   9    -0.291701064799E+03    0.27848E-03   -0.86057E-04   912   0.448E-01    0.536E-01
DAV:  10    -0.291700956988E+03    0.10781E-03   -0.99517E-04   848   0.293E-01    0.393E-01
DAV:  11    -0.291700911933E+03    0.45055E-04   -0.64610E-04   824   0.348E-01    0.293E-01
DAV:  12    -0.291700903199E+03    0.87345E-05   -0.56682E-04   824   0.255E-01    0.216E-01
DAV:  13    -0.291700915443E+03   -0.12245E-04   -0.48766E-04   816   0.283E-01    0.160E-01
DAV:  14    -0.291700935620E+03   -0.20177E-04   -0.42766E-04   800   0.232E-01
   1 F= -.29170094E+03 E0= -.29170094E+03  d E =-.289046E-23
```

```
* Integrated atomic properties
# Integrable properties 1 to 4
# Id   cp   ncp   Name  Z   mult     Volume            Pop             Lap          electrons
  1    1    1      O    8   --   1.27623835E+02  8.88240679E+00  2.92969677E-01  6.91208885E+00
  2    2    1      O    8   --   1.27623830E+02  8.88240669E+00  2.92957708E-01  6.91208875E+00
  3    3    2      O    8   --   9.61464793E+01  8.89933325E+00 -2.21955966E+00  6.97145244E+00
  4    4    3      O    8   --   1.44533874E+02  8.91554749E+00 -1.77301162E+00  6.96882451E+00
  5    5    4      O    8   --   1.15864906E+02  8.88661305E+00  1.58214174E+00  6.93352597E+00
  6    6    2      O    8   --   9.61464835E+01  8.89933374E+00 -2.21955817E+00  6.97145298E+00
  7    7    5      O    8   --   9.96468583E+01  9.01365868E+00 -1.06419486E+01  6.93493180E+00
  8    8    5      O    8   --   9.96468547E+01  9.01365893E+00 -1.06420179E+01  6.93493205E+00
  9    9    6      O    8   --   1.13974787E+02  8.99518914E+00 -6.11617028E-01  6.93441053E+00
  10   10   7      O    8   --   1.14182215E+02  8.84668946E+00 -9.99110565E-01  6.90572583E+00
  11   11   8      O    8   --   1.23547042E+02  9.07004380E+00  1.29626920E+00  6.97523124E+00
  12   12   7      O    8   --   1.14182217E+02  8.84668945E+00 -9.99117860E-01  6.90572589E+00
  13   13   6      O    8   --   1.13974778E+02  8.99518923E+00 -6.11607021E-01  6.93441055E+00
  14   14   8      O    8   --   1.23547047E+02  9.07004398E+00  1.29631634E+00  6.97523141E+00
  15   15   9      O    8   --   9.28098265E+01  8.85583020E+00 -5.77957873E+00  6.92923471E+00
  16   16   10     O    8   --   1.00710028E+02  8.95637786E+00  2.51097740E+01  6.95227233E+00
  17   17   10     O    8   --   1.00710045E+02  8.95637807E+00  2.51095902E+01  6.95227224E+00
  18   18   9      O    8   --   9.28098038E+01  8.85582989E+00 -5.77965050E+00  6.92923456E+00
  19   19   3      O    8   --   1.44533864E+02  8.91554731E+00 -1.77304981E+00  6.96882445E+00
  20   20   4      O    8   --   1.15864898E+02  8.88661304E+00  1.58216306E+00  6.93352600E+00
  21   21   11     K    19  --   1.38963219E+02  1.71591753E+01  4.14168794E-01  8.11295073E+00
  22   22   12     K    19  --   1.31692120E+02  1.75725965E+01  1.62830049E+00  8.12504331E+00
  23   23   12     K    19  --   1.31692105E+02  1.75725971E+01  1.62830931E+00  8.12504320E+00
  24   24   11     K    19  --   1.38963211E+02  1.71591782E+01  4.14186575E-01  8.11295047E+00
  25   25   13     K    19  --   1.44373835E+02  1.76121761E+01 -1.42556795E+01  8.12559411E+00
  26   26   14     K    19  --   1.35223510E+02  1.79408400E+01  3.08060687E+00  8.12008135E+00
  27   27   14     K    19  --   1.35223530E+02  1.79408360E+01  3.08061571E+00  8.12008152E+00
  28   28   13     K    19  --   1.44373802E+02  1.76121753E+01 -1.42555434E+01  8.12559381E+00
  29   29   15     Cr   24  --   5.24340724E+01  2.44629565E+01  5.88573079E-01  1.18511946E+01
  30   30   15     Cr   24  --   5.24340661E+01  2.44629565E+01  5.88573223E-01  1.18511945E+01
  31   31   16     Cr   24  --   5.03317651E+01  2.10715646E+01 -2.63688305E-01  1.18669701E+01
  32   32   16     Cr   24  --   5.03317669E+01  2.10715650E+01 -2.63696547E-01  1.18669702E+01
  33   33   17     Pd   46  --   1.26433503E+02  4.98047228E+02 -1.41702198E+01  1.72405633E+01
  34   34   18     Pd   46  --   1.15730202E+02  4.98089245E+02 -1.26220332E+02  1.72832575E+01
  35   35   19     Pd   46  --   1.30116409E+02  4.36628058E+01  7.27466647E+01  1.71185666E+01
  36   36   19     Pd   46  --   1.30116470E+02  4.36628055E+01  7.27468063E+01  1.71185654E+01
------------------------------------------------------------------------------------------------
  Sum                            4.06651326E+03  1.49374408E+03 -1.73811543E-09  3.20000018E+02
```

The error bar is the root of the sum of the squares of the two changes in each element's mean. It covers the settings and the choice between these two functionals, and not the choice of how to divide space.

| Element | First run (e) | Lighter settings (e) | HSE06 (e) | ± |
| --- | --- | --- | --- | --- |
| K | +0.875 | +0.875 | +0.879 | 0.004 |
| Cr | +2.116 | +2.096 | +2.141 | 0.049 |
| Pd | +0.784 | +0.785 | +0.810 | 0.025 |
| O | -0.930 | -0.926 | -0.942 | 0.016 |

Hirshfeld's rule divides space otherwise. It shares the density at each point among the atoms in proportion to their free, neutral densities, and usually gives smaller charges. Here it was applied to the smooth valence density of the first run.

```
* Integrated atomic properties
# Integrable properties 1 to 4
# Id   cp   ncp   Name  Z   mult     Volume            Pop             Lap          electrons
  1    1    1      O    8   --   7.76789344E+01  8.36974239E+00 -1.52579169E+00  6.32228173E+00
  2    2    1      O    8   --   7.76789344E+01  8.36974239E+00 -1.52579169E+00  6.32228173E+00
  3    3    2      O    8   --   6.34243687E+01  8.30103875E+00 -1.53127060E+00  6.34156647E+00
  4    4    3      O    8   --   8.00952143E+01  8.30058968E+00 -1.54286255E+00  6.35490484E+00
  5    5    4      O    8   --   7.38782669E+01  8.29628774E+00 -1.48227417E+00  6.35536562E+00
  6    6    2      O    8   --   6.34243687E+01  8.30103875E+00 -1.53127060E+00  6.34156647E+00
  7    7    5      O    8   --   6.66942933E+01  8.26177235E+00 -1.51007270E+00  6.31992324E+00
  8    8    5      O    8   --   6.66942933E+01  8.26177235E+00 -1.51007270E+00  6.31992324E+00
  9    9    6      O    8   --   7.27195736E+01  8.46773342E+00 -1.46606461E+00  6.35535817E+00
  10   10   7      O    8   --   7.36961928E+01  8.28265563E+00 -1.53000022E+00  6.31436644E+00
  11   11   8      O    8   --   7.45454668E+01  8.34649641E+00 -1.59394227E+00  6.35439646E+00
  12   12   7      O    8   --   7.36961928E+01  8.28265563E+00 -1.53000022E+00  6.31436644E+00
  13   13   6      O    8   --   7.27195736E+01  8.46773342E+00 -1.46606461E+00  6.35535817E+00
  14   14   8      O    8   --   7.45454668E+01  8.34649641E+00 -1.59394227E+00  6.35439646E+00
  15   15   9      O    8   --   6.49208618E+01  8.29709915E+00 -1.20005713E+00  6.34343952E+00
  16   16   10     O    8   --   6.64452173E+01  8.38340979E+00 -1.27316463E+00  6.35074756E+00
  17   17   10     O    8   --   6.64452173E+01  8.38340979E+00 -1.27316463E+00  6.35074756E+00
  18   18   9      O    8   --   6.49208618E+01  8.29709915E+00 -1.20005713E+00  6.34343952E+00
  19   19   3      O    8   --   8.00952143E+01  8.30058968E+00 -1.54286255E+00  6.35490484E+00
  20   20   4      O    8   --   7.38782669E+01  8.29628774E+00 -1.48227417E+00  6.35536562E+00
  21   21   11     K    19  --   1.99351809E+02  1.80138468E+01  1.85468391E+00  8.65392426E+00
  22   22   12     K    19  --   1.90005882E+02  1.85270655E+01  1.99283068E+00  8.71490991E+00
  23   23   12     K    19  --   1.90005882E+02  1.85270655E+01  1.99283068E+00  8.71490991E+00
  24   24   11     K    19  --   1.99351809E+02  1.80138468E+01  1.85468391E+00  8.65392426E+00
  25   25   13     K    19  --   2.07458797E+02  1.86387670E+01  2.18496942E+00  8.72420572E+00
  26   26   14     K    19  --   2.02679832E+02  1.81806303E+01  2.25335737E+00  8.73908830E+00
  27   27   14     K    19  --   2.02679832E+02  1.81806303E+01  2.25335737E+00  8.73908830E+00
  28   28   13     K    19  --   2.07458797E+02  1.86387670E+01  2.18496942E+00  8.72420572E+00
  29   29   15     Cr   24  --   1.42562073E+02  2.32700434E+01  2.91689484E+00  1.32956788E+01
  30   30   15     Cr   24  --   1.42562073E+02  2.32700434E+01  2.91689484E+00  1.32956788E+01
  31   31   16     Cr   24  --   1.28548679E+02  2.26917082E+01  3.01939364E+00  1.33197060E+01
  32   32   16     Cr   24  --   1.28548679E+02  2.26917082E+01  3.01939364E+00  1.33197060E+01
  33   33   17     Pd   46  --   1.25277056E+02  3.27523472E+02 -1.45751289E-01  1.76249015E+01
  34   34   18     Pd   46  --   1.16324602E+02  3.27543531E+02 -2.86627058E-01  1.76458754E+01
  35   35   19     Pd   46  --   1.27750338E+02  4.37604133E+01  6.49559870E-01  1.75047511E+01
  36   36   19     Pd   46  --   1.27750338E+02  4.37604133E+01  6.49559870E-01  1.75047511E+01
------------------------------------------------------------------------------------------------
  Sum                            4.06651326E+03  1.14784560E+03  1.02675590E-09  3.20000005E+02
```

critic2 took 26.4 s, reading the grids included, with 16 threads (Intel(R) Xeon(R) Processor @ 2.80GHz).

| Element | Valence | Mean N | Hirshfeld charge (e) | Bader charge (e) |
| --- | --- | --- | --- | --- |
| K | 9 | 8.708 | +0.292 | +0.875 |
| Cr | 14 | 13.308 | +0.692 | +2.116 |
| Pd | 18 | 17.570 | +0.430 | +0.784 |
| O | 6 | 6.341 | -0.341 | -0.930 |

The nominal charges are oxidation states that were assumed with the composition, and not calculated, so they need not be this structure's. Against them the mean Bader charges are K +0.87 for +1 (87%), Cr +2.12 for +6 (35%), Pd +0.78 for +2 (39%) and O -0.93 for -2 (47%).

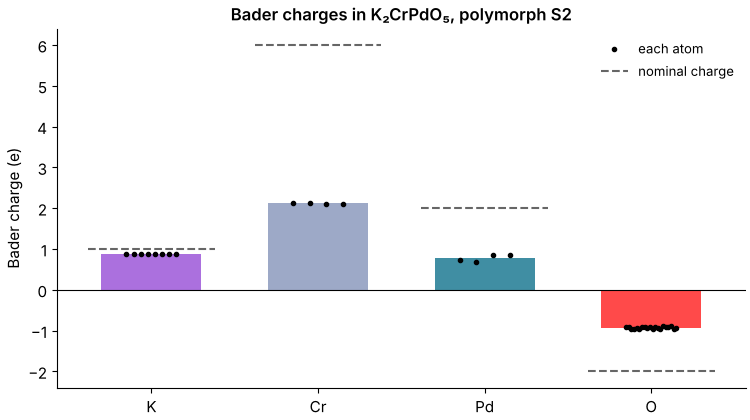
The Bader charge of each atom (dots) and each element's mean (bars), with the assumed nominal charges (dashed).

Neighbours are pairs with no third atom in the sphere that they span, and within 1.2 times either atom's nearest distance, with each distance scaled by the two covalent radii. A contact with under a fifth of the density of the densest one between the same elements is left out, as is one whose line dips twice. Along each pair's straight line the density of all electrons was interpolated, and its least value found. That lies close to the bond critical point of an unbent bond. It is low where closed shells touch, and higher where electrons are shared. Its place divides the distance into two radii.

| Pair | Distance (Å) | In the cell | Least density (e/Å³) | First radius (Å) | Second radius (Å) |
| --- | --- | --- | --- | --- | --- |
| Cr2–O6 | 1.628 | 2 | 1.691 | 0.85 | 0.78 |
| Cr1–O1 | 1.629 | 2 | 1.680 | 0.83 | 0.80 |
| Cr2–O7 | 1.629 | 2 | 1.679 | 0.85 | 0.78 |
| Cr1–O4 | 1.633 | 2 | 1.658 | 0.83 | 0.80 |
| Cr1–O3 | 1.643 | 2 | 1.623 | 0.84 | 0.81 |
| Cr2–O8 | 1.646 | 2 | 1.603 | 0.84 | 0.81 |
| Cr1–O2 | 1.674 | 2 | 1.455 | 0.85 | 0.82 |
| Cr2–O5 | 1.679 | 2 | 1.475 | 0.86 | 0.82 |
| Pd3–O2 | 1.982 | 2 | 0.751 | 1.03 | 0.95 |
| Pd3–O9 | 2.000 | 2 | 0.794 | 1.04 | 0.96 |
| Pd3–O10 | 2.022 | 2 | 0.754 | 1.05 | 0.97 |
| Pd3–O5 | 2.034 | 2 | 0.675 | 1.06 | 0.98 |
| Pd1–O9 | 2.037 | 2 | 0.722 | 1.06 | 0.98 |
| Pd2–O9 | 2.037 | 2 | 0.727 | 1.06 | 0.98 |
| Pd1–O10 | 2.038 | 2 | 0.718 | 1.06 | 0.98 |
| Pd2–O10 | 2.063 | 2 | 0.684 | 1.07 | 0.99 |
| Pd2–Pd3 | 2.716 | 2 | 0.288 | 1.36 | 1.36 |
| Pd1–Pd2 | 2.760 | 2 | 0.269 | 1.38 | 1.38 |
| Pd1–Pd3 | 2.844 | 2 | 0.239 | 1.42 | 1.42 |
| K2–O2 | 2.574 | 2 | 0.157 | 1.31 | 1.26 |
| K3–O4 | 2.616 | 2 | 0.137 | 1.33 | 1.28 |
| K4–O6 | 2.632 | 2 | 0.132 | 1.34 | 1.29 |
| K2–O6 | 2.648 | 2 | 0.133 | 1.35 | 1.30 |
| K2–O8 | 2.668 | 2 | 0.130 | 1.36 | 1.31 |
| K4–O4 | 2.683 | 2 | 0.124 | 1.37 | 1.31 |
| K3–O4 | 2.733 | 2 | 0.108 | 1.39 | 1.34 |
| K3–O3 | 2.756 | 2 | 0.106 | 1.41 | 1.35 |
| K2–O7 | 2.803 | 2 | 0.096 | 1.43 | 1.37 |
| K3–O9 | 2.806 | 2 | 0.092 | 1.43 | 1.37 |
| K4–O3 | 2.858 | 2 | 0.080 | 1.46 | 1.40 |
| K2–O7 | 2.863 | 2 | 0.085 | 1.46 | 1.40 |
| K3–O10 | 2.903 | 2 | 0.076 | 1.48 | 1.42 |
| K4–O1 | 2.903 | 2 | 0.077 | 1.48 | 1.42 |
| K4–O10 | 2.939 | 2 | 0.069 | 1.50 | 1.44 |
| K2–O3 | 2.958 | 2 | 0.066 | 1.51 | 1.45 |
| K4–O5 | 2.972 | 2 | 0.059 | 1.52 | 1.46 |
| K2–O5 | 3.007 | 2 | 0.059 | 1.50 | 1.50 |
| K4–O9 | 3.029 | 2 | 0.058 | 1.51 | 1.51 |
| K3–Pd2 | 3.203 | 2 | 0.079 | 1.51 | 1.70 |
| K4–Pd2 | 3.326 | 2 | 0.063 | 1.53 | 1.80 |
| K3–Pd1 | 3.445 | 2 | 0.054 | 1.58 | 1.86 |
| K4–Pd1 | 3.484 | 2 | 0.049 | 1.60 | 1.88 |
| K4–Pd3 | 3.564 | 2 | 0.042 | 1.64 | 1.92 |
| K1–K1 | 3.307 | 1 | 0.031 | 1.65 | 1.65 |
| K2–K3 | 4.009 | 2 | 0.012 | 2.00 | 2.00 |

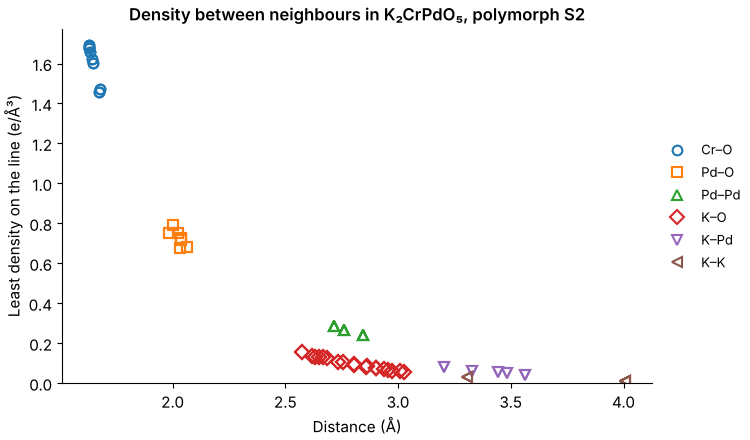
The least electron density on the straight line between each pair of neighbours, against their distance.

This is the density in e/Å³ along the densest contact of each pair of elements, against the share of the way from the first atom to the second.

| Share | Cr–O, 1.63 Å | Pd–O, 2.00 Å | Pd–Pd, 2.72 Å | K–O, 2.57 Å | K–Pd, 3.20 Å | K–K, 3.31 Å |
| --- | --- | --- | --- | --- | --- | --- |
| 0.15 | 25.7 | 30.8 | 15.6 | 5.26 | 3.99 | 3.88 |
| 0.20 | 15.8 | 13.9 | 8.87 | 3.67 | 2.42 | 2.25 |
| 0.25 | 11.5 | 8.99 | 4.07 | 2.39 | 1.18 | 1.05 |
| 0.30 | 7.35 | 5.09 | 1.81 | 1.35 | 0.524 | 0.451 |
| 0.35 | 4.46 | 2.72 | 0.868 | 0.712 | 0.232 | 0.188 |
| 0.40 | 2.81 | 1.52 | 0.479 | 0.374 | 0.117 | 0.0815 |
| 0.45 | 1.99 | 0.992 | 0.328 | 0.214 | 0.0811 | 0.0409 |
| 0.50 | 1.7 | 0.807 | 0.288 | 0.159 | 0.0858 | 0.0306 |
| 0.55 | 1.76 | 0.826 | 0.327 | 0.175 | 0.123 | 0.0409 |
| 0.60 | 2.07 | 1.01 | 0.476 | 0.261 | 0.206 | 0.0815 |
| 0.65 | 2.63 | 1.39 | 0.862 | 0.446 | 0.386 | 0.188 |
| 0.70 | 3.46 | 2.02 | 1.8 | 0.818 | 0.824 | 0.451 |
| 0.75 | 4.57 | 3 | 4.05 | 1.54 | 1.98 | 1.05 |
| 0.80 | 5.91 | 4.41 | 8.84 | 2.84 | 5.07 | 2.25 |
| 0.85 | 8.12 | 6.2 | 15.5 | 4.96 | 11.7 | 3.88 |

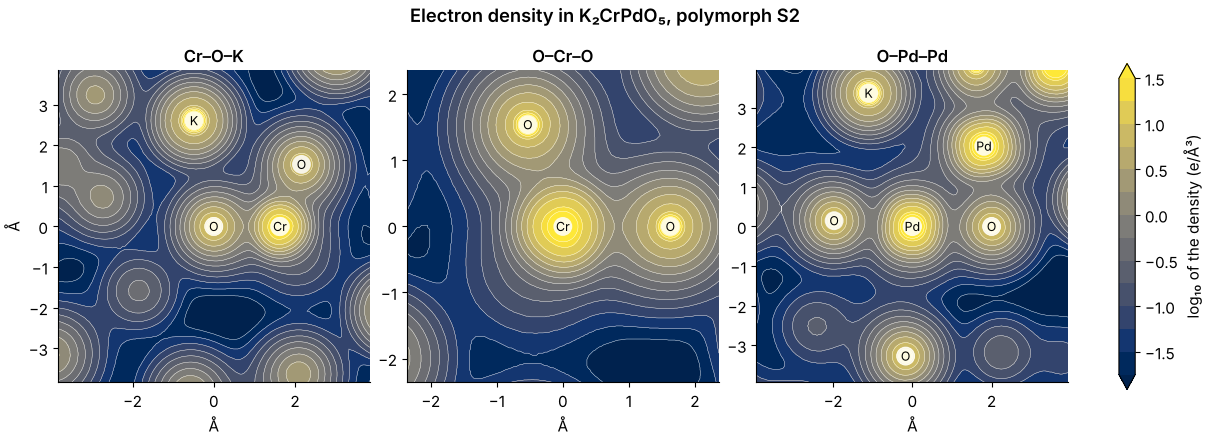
The density of all electrons in planes through Cr–O–K, O–Cr–O and O–Pd–Pd, with contours a quarter of a decade apart. Atoms within 0.35 Å of a plane are labelled.

The electron localisation function, ELF, is near 1 where electrons pair, 0.5 in a uniform gas, and near 0 between closed shells. It was found from the smooth valence orbitals on a grid of 36×50×80 points, so it is only qualitative near a nucleus, and means nothing inside the cores. These are its values along the same lines.

| Share | Cr–O | Pd–O | Pd–Pd | K–O | K–Pd | K–K |
| --- | --- | --- | --- | --- | --- | --- |
| 0.25 | 0.68 | 0.57 | 0.67 | 0.87 | 0.85 | 0.86 |
| 0.30 | 0.65 | 0.49 | 0.54 | 0.85 | 0.73 | 0.77 |
| 0.35 | 0.55 | 0.36 | 0.34 | 0.75 | 0.38 | 0.54 |
| 0.40 | 0.41 | 0.23 | 0.19 | 0.45 | 0.08 | 0.16 |
| 0.45 | 0.31 | 0.16 | 0.12 | 0.12 | 0.03 | 0.02 |
| 0.50 | 0.33 | 0.20 | 0.10 | 0.04 | 0.05 | 0.01 |
| 0.55 | 0.47 | 0.37 | 0.12 | 0.08 | 0.13 | 0.02 |
| 0.60 | 0.65 | 0.61 | 0.19 | 0.34 | 0.23 | 0.16 |
| 0.65 | 0.76 | 0.78 | 0.33 | 0.67 | 0.31 | 0.54 |
| 0.70 | 0.77 | 0.83 | 0.52 | 0.82 | 0.43 | 0.77 |
| 0.75 | 0.72 | 0.81 | 0.67 | 0.87 | 0.58 | 0.86 |

| Pair | Mean ELF where the density is least |
| --- | --- |
| Cr–O | 0.35 |
| Pd–O | 0.22 |
| Pd–Pd | 0.09 |
| K–O | 0.03 |
| K–Pd | 0.02 |
| K–K | 0.00 |

Its maxima above 0.6 that lie over 0.45 Å from every nucleus mark bonding pairs, lone pairs, or the closed outer shell of an anion or a cation. One this close to a heavy atom can lie inside its core. In a void with almost no density the function is unreliable. Those over 0.5 Å beyond the nearest atom's covalent radius aren't listed. This is the highest beside each site.

| Nearest site | ELF | Fractional position | Distance (Å) | Next nearest | Its distance (Å) |
| --- | --- | --- | --- | --- | --- |
| O10 | 0.89 | 0.222 0.740 0.025 | 0.60 | Pd3 | 2.38 |
| O9 | 0.89 | 0.750 0.700 0.888 | 0.56 | Pd3 | 2.27 |
| K3 | 0.88 | 0.861 0.840 0.025 | 0.68 | O4 | 2.13 |
| K1 | 0.88 | 0.139 0.920 0.500 | 0.69 | O1 | 2.39 |
| K2 | 0.88 | 0.778 0.720 0.350 | 0.67 | O2 | 2.29 |
| K4 | 0.88 | 0.778 0.180 0.238 | 0.68 | O6 | 2.37 |
| O2 | 0.87 | 0.083 0.700 0.288 | 0.57 | Cr1 | 1.99 |
| O5 | 0.87 | 0.917 0.680 0.712 | 0.60 | Cr2 | 2.03 |
| O1 | 0.86 | 0.083 0.020 0.362 | 0.59 | Cr1 | 2.15 |
| O6 | 0.86 | 0.639 0.400 0.312 | 0.57 | Cr2 | 2.09 |
| O7 | 0.86 | 0.306 0.600 0.450 | 0.61 | Cr2 | 2.18 |
| O3 | 0.86 | 0.417 0.060 0.750 | 0.57 | Cr1 | 2.12 |
| O8 | 0.86 | 0.222 0.200 0.525 | 0.60 | Cr2 | 2.10 |
| O4 | 0.86 | 0.861 0.980 0.925 | 0.64 | K3 | 2.04 |
| Cr1 | 0.78 | 0.250 0.900 0.200 | 0.49 | O4 | 1.50 |
| Cr2 | 0.78 | 0.778 0.620 0.588 | 0.49 | O7 | 1.47 |
| Pd3 | 0.73 | 0.806 0.400 0.838 | 0.52 | O2 | 1.68 |
| Pd1 | 0.73 | 0.500 0.440 0.012 | 0.50 | O9 | 1.76 |
| Pd2 | 0.72 | 0.000 0.560 0.988 | 0.50 | O9 | 1.78 |

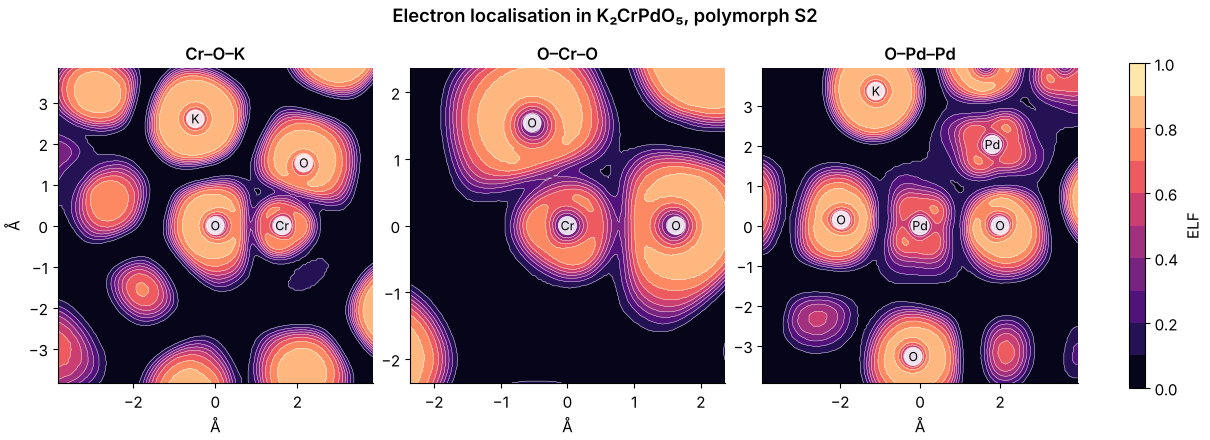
The electron localisation function of the valence electrons in planes through Cr–O–K, O–Cr–O and O–Pd–Pd. Atoms within 0.35 Å of a plane are labelled, and values inside their cores mean nothing. Any specks or ragged edges where the density is low are numerical noise.

VASP averages an electron's electrostatic energy in the smooth density over a small sphere round each nucleus. Between atoms of one element, a lower energy tends to bind the core electrons more tightly. It isn't a core level, which also feels exchange and correlation, and the true shape of the atom's own shells inside its sphere. So calculated core levels can split by more or less. These are VASP's values in eV, with the atoms in order of atomic number.

```
 average (electrostatic) potential at core
       1-121.4089       2-121.4089       3-121.7893       4-121.3260       5-121.3870
       6-121.7893       7-121.7481       8-121.7481       9-121.5190      10-121.4185
      11-121.4902      12-121.4185      13-121.5190      14-121.4902      15-121.4664
      16-121.4770      17-121.4770      18-121.4664      19-121.3260      20-121.3870
      21 -82.9276      22 -82.3965      23 -82.3965      24 -82.9276      25 -82.8296
      26 -82.5207      27 -82.5207      28 -82.8296      29-103.1603      30-103.1603
      31-103.2132      32-103.2132      33 -99.8089      34 -99.8632      35-100.0755
      36-100.0755
```

| Site | Energy at the core (eV) | Below the element's mean (eV) | Madelung potential of the Bader charges (V) | Of the nominal charges (V) |
| --- | --- | --- | --- | --- |
| K1 | -82.928 | +0.26 | -7.98 | -11.66 |
| K2 | -82.397 | -0.27 | -7.76 | -9.45 |
| K3 | -82.830 | +0.16 | -7.59 | -11.75 |
| K4 | -82.521 | -0.15 | -8.14 | -12.14 |
| Cr1 | -103.160 | -0.03 | -24.84 | -62.31 |
| Cr2 | -103.213 | +0.03 | -24.29 | -61.05 |
| Pd1 | -99.809 | -0.15 | -9.02 | -22.63 |
| Pd2 | -99.863 | -0.09 | -8.25 | -22.11 |
| Pd3 | -100.076 | +0.12 | -10.39 | -21.79 |
| O1 | -121.409 | -0.09 | +11.07 | +27.61 |
| O2 | -121.789 | +0.29 | +12.46 | +31.35 |
| O3 | -121.326 | -0.18 | +12.10 | +28.88 |
| O4 | -121.387 | -0.12 | +11.59 | +26.79 |
| O5 | -121.748 | +0.25 | +11.28 | +29.17 |
| O6 | -121.519 | +0.02 | +12.23 | +29.94 |
| O7 | -121.418 | -0.08 | +11.55 | +30.24 |
| O8 | -121.490 | -0.01 | +12.25 | +28.42 |
| O9 | -121.466 | -0.04 | +8.54 | +19.67 |
| O10 | -121.477 | -0.03 | +8.94 | +19.82 |

The Madelung potentials are Ewald sums over point charges at the other nuclei. A higher one binds electrons more tightly, but it leaves out the atom's own charge and the shapes of its neighbours, so it need not follow small shifts. Their energy, E = ½ Σ qV, is -6.97 eV per atom with the Bader charges and -39.37 with the nominal ones.

## Thermal expansion and heat capacity of polymorph S2

The phonons here are calculated in the learned interatomic potential that was used for the structure search.

A harmonic crystal doesn't expand. A real one does because its frequencies change with strain, so that straining it can lower the phonons' free energy at the cost of some elastic energy. Two routes are taken. The first expands to first order about the static structure, which gives every direction. The second finds the least of the free energy over several volumes, which also gives the bulk modulus against temperature, but it keeps the static shape of the cell at each volume. Neither includes the change of frequency that the phonons' own amplitudes bring.

### Polymorph S2

The structure (P-1, 36 atoms) was taken from DFT and relaxed again in the learned potential, since phonons need a structure at rest in the forces that are used. Its volume went from 16.739 to 16.944 Å³ per atom, a change of 1.2%, and the furthest that an atom moved within the cell was 0.053 Å. The conventional cell is then a = 5.519, b = 8.392 and c = 13.448 Å, with α = 79.6°, β = 85.1° and γ = 86.9°.

The force constants come from moving each of the 36 atoms of the primitive cell by ±0.02 Å along three axes, in a supercell of 2592 atoms whose shortest repeat is 38.2 Å. On a mesh of 12×8×4 wave vectors, which avoids Γ, the frequencies reach 28.81 THz and average 9.98 THz. The lowest is 0.19 THz, so none is imaginary.

The mesh's modes are spread as follows, per atom of the crystal. Each mode is divided among the elements by their shares of its kinetic energy.

| Frequency (THz) | All | O | K | Cr | Pd |
| --- | --- | --- | --- | --- | --- |
| 0.00 to 0.96 | 0.0606 | 0.0178 | 0.0186 | 0.0067 | 0.0175 |
| 0.96 to 1.92 | 0.2289 | 0.0641 | 0.1020 | 0.0294 | 0.0334 |
| 1.92 to 2.88 | 0.2823 | 0.0771 | 0.1465 | 0.0334 | 0.0253 |
| 2.88 to 3.84 | 0.2677 | 0.0808 | 0.1290 | 0.0278 | 0.0301 |
| 3.84 to 4.80 | 0.2575 | 0.0855 | 0.1018 | 0.0214 | 0.0488 |
| 4.80 to 5.76 | 0.3089 | 0.1204 | 0.1238 | 0.0214 | 0.0433 |
| 5.76 to 6.72 | 0.0942 | 0.0279 | 0.0374 | 0.0060 | 0.0228 |
| 6.72 to 7.68 | 0.0881 | 0.0467 | 0.0033 | 0.0074 | 0.0307 |
| 7.68 to 8.64 | 0.0554 | 0.0304 | 0.0014 | 0.0045 | 0.0191 |
| 8.64 to 9.60 | 0.0185 | 0.0050 | 0.0001 | 0.0004 | 0.0131 |
| 9.60 to 10.56 | 0.1157 | 0.1068 | 0.0008 | 0.0034 | 0.0048 |
| 10.56 to 11.52 | 0.0913 | 0.0792 | 0.0003 | 0.0113 | 0.0005 |
| 11.52 to 12.48 | 0.2976 | 0.2503 | 0.0009 | 0.0401 | 0.0064 |
| 12.48 to 13.44 | 0.0556 | 0.0517 | 0.0000 | 0.0007 | 0.0031 |
| 13.44 to 14.40 | 0.1454 | 0.1236 | 0.0003 | 0.0104 | 0.0112 |
| 14.40 to 15.36 | 0.0722 | 0.0590 | 0.0001 | 0.0011 | 0.0120 |
| 15.36 to 16.32 | 0.0417 | 0.0353 | 0.0001 | 0.0002 | 0.0061 |
| 16.32 to 17.28 | 0.0185 | 0.0158 | 0.0000 | 0.0000 | 0.0027 |
| 17.28 to 18.25 | 0.0556 | 0.0532 | 0.0000 | 0.0001 | 0.0023 |
| 24.01 to 24.97 | 0.0414 | 0.0340 | 0.0000 | 0.0073 | 0.0000 |
| 24.97 to 25.93 | 0.0521 | 0.0445 | 0.0000 | 0.0074 | 0.0001 |
| 25.93 to 26.89 | 0.1269 | 0.1049 | 0.0000 | 0.0218 | 0.0001 |
| 26.89 to 27.85 | 0.1173 | 0.0801 | 0.0000 | 0.0372 | 0.0000 |
| 27.85 to 28.81 | 0.1068 | 0.0726 | 0.0000 | 0.0341 | 0.0000 |

#### Heat capacity and entropy

With x = hν/kT, a mode adds k·x²eˣ/(eˣ − 1)² to the heat capacity, k[x/(eˣ − 1) − ln(1 − e⁻ˣ)] to the entropy, and hν/2 + kT ln(1 − e⁻ˣ) to the free energy. These are averaged over the mesh, and given per atom. The mean square frequency is 168.23 THz², which corresponds to a Debye temperature of (h/k)·√(5⟨ν²⟩/3) = 804 K.

| T (K) | Free energy (meV) | Energy (meV) | Entropy (k) | Cv (k) | Cv (J/(g K)) |
| --- | --- | --- | --- | --- | --- |
| 0 | 61.91 | 61.91 | 0.0000 | 0.0000 | 0.0000 |
| 30 | 61.76 | 62.23 | 0.1837 | 0.3524 | 0.0833 |
| 40 | 61.54 | 62.61 | 0.3097 | 0.5315 | 0.1256 |
| 50 | 61.22 | 63.14 | 0.4467 | 0.6994 | 0.1653 |
| 75 | 59.88 | 65.04 | 0.7989 | 1.0444 | 0.2468 |
| 100 | 57.79 | 67.59 | 1.1371 | 1.3093 | 0.3095 |
| 125 | 54.99 | 70.65 | 1.4532 | 1.5253 | 0.3605 |
| 150 | 51.54 | 74.13 | 1.7477 | 1.7052 | 0.4030 |
| 200 | 42.84 | 82.12 | 2.2788 | 1.9855 | 0.4693 |
| 250 | 32.00 | 91.14 | 2.7451 | 2.1914 | 0.5179 |
| 300 | 19.26 | 100.93 | 3.1590 | 2.3470 | 0.5547 |
| 350 | 4.84 | 111.31 | 3.5302 | 2.4661 | 0.5829 |
| 400 | −11.11 | 122.14 | 3.8657 | 2.5583 | 0.6046 |
| 450 | −28.43 | 133.32 | 4.1714 | 2.6303 | 0.6217 |
| 500 | −47.02 | 144.79 | 4.4516 | 2.6872 | 0.6351 |
| 600 | −87.58 | 168.32 | 4.9493 | 2.7693 | 0.6545 |
| 700 | −132.13 | 192.43 | 5.3806 | 2.8239 | 0.6674 |
| 800 | −180.16 | 216.94 | 5.7603 | 2.8616 | 0.6763 |
| 900 | −231.29 | 241.72 | 6.0990 | 2.8887 | 0.6827 |
| 1000 | −285.18 | 266.71 | 6.4044 | 2.9086 | 0.6875 |

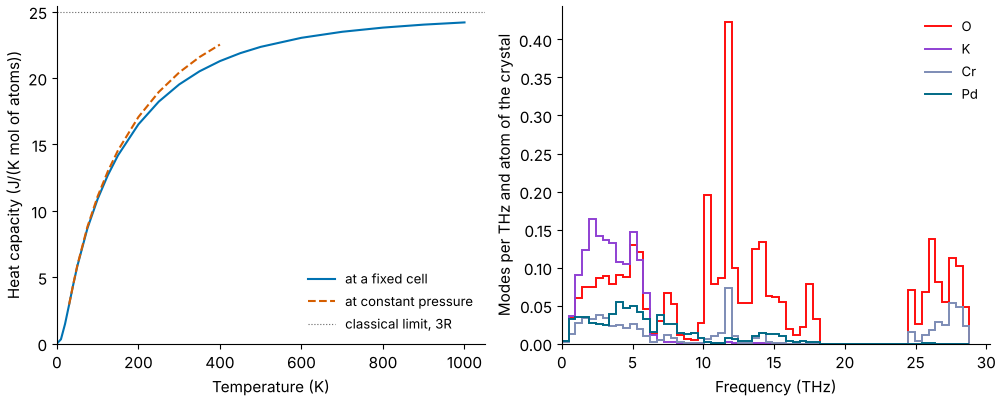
The lattice's heat capacity in S2 (left), and the density of the phonons from which it comes, divided among the elements by their shares of each mode's kinetic energy (right). The curve at constant pressure ends before the strain from warming passes 1.7% in the mean or 3% in one direction.

#### Stiffness

The cell was strained by ±0.6% in each of the six Voigt directions, with shears as engineering strains, and its atoms were relaxed each time. x, y and z are the Cartesian axes in which the conventional cell's unit vectors are a = (1.000, 0.000, 0.000), b = (0.054, 0.999, 0.000), c = (0.084, 0.177, 0.981). Stresses are in GPa, and positive in tension.

| Strain | xx | yy | zz | yz | xz | xy | Energy (meV/atom) | Largest shift (Å) |
| --- | --- | --- | --- | --- | --- | --- | --- | --- |
| +xx | 0.323 | 0.082 | 0.126 | −0.003 | −0.026 | −0.004 | 0.103 | 0.018 |
| −xx | −0.337 | −0.088 | −0.131 | 0.005 | 0.028 | 0.002 | 0.106 | 0.018 |
| +yy | 0.080 | 0.222 | 0.077 | 0.001 | 0.000 | 0.002 | 0.071 | 0.018 |
| −yy | −0.089 | −0.238 | −0.086 | −0.002 | 0.001 | −0.005 | 0.075 | 0.017 |
| +zz | 0.124 | 0.077 | 0.234 | −0.024 | 0.017 | −0.011 | 0.076 | 0.030 |
| −zz | −0.131 | −0.085 | −0.251 | 0.022 | −0.014 | 0.014 | 0.079 | 0.030 |
| +yz | −0.004 | 0.001 | −0.023 | 0.052 | −0.004 | 0.012 | 0.016 | 0.015 |
| −yz | 0.004 | −0.002 | 0.023 | −0.053 | 0.004 | −0.011 | 0.017 | 0.015 |
| +xz | −0.027 | −0.001 | 0.014 | −0.005 | 0.057 | 0.002 | 0.018 | 0.012 |
| −xz | 0.027 | 0.001 | −0.016 | 0.004 | −0.057 | −0.002 | 0.018 | 0.012 |
| +xy | −0.005 | 0.002 | −0.013 | 0.011 | 0.002 | 0.063 | 0.020 | 0.014 |
| −xy | 0.001 | −0.005 | 0.010 | −0.012 | −0.002 | −0.064 | 0.020 | 0.014 |

Each column of the stiffness is the difference between two such stresses over 0.012. So C₁₁ = (0.323 − (−0.337))/0.012 = 55.0 GPa. Making the matrix symmetric and giving it the relaxed structure's symmetry changes no entry by more than 0.1 GPa.

| C (GPa) | xx | yy | zz | yz | xz | xy |
| --- | --- | --- | --- | --- | --- | --- |
| xx | 55.0 | 14.1 | 21.3 | −0.7 | −4.5 | −0.5 |
| yy | 14.1 | 38.4 | 13.5 | 0.3 | −0.1 | 0.6 |
| zz | 21.3 | 13.5 | 40.4 | −3.9 | 2.6 | −2.0 |
| yz | −0.7 | 0.3 | −3.9 | 8.8 | −0.7 | 1.9 |
| xz | −4.5 | −0.1 | 2.6 | −0.7 | 9.5 | 0.4 |
| xy | −0.5 | 0.6 | −2.0 | 1.9 | 0.4 | 10.6 |

Its least eigenvalue is 7.2 GPa, so it resists every strain. Its inverse is the compliance S, and one over the sum of S's upper left nine entries is the static bulk modulus under even pressure, 24.5 GPa.

#### Grüneisen parameters

The force constants were calculated again in each of the twelve strained cells. A mode with eigenvector e and angular frequency ω then has γᵢ = −⟨e|∂D/∂εᵢ|e⟩/(2ω²) = −∂ln ω/∂εᵢ, where D is the dynamical matrix, and its volume parameter is the mean of γ along x, y and z. The optical modes at Γ are these. Modes within 0.005 THz share their mean. No separate long-range electric term is added to the phonons, so the splitting of longitudinal from transverse optical modes is missing at Γ and rough near it.

| Mode | THz | Mostly | γ xx | γ yy | γ zz | γ volume |
| --- | --- | --- | --- | --- | --- | --- |
| 4 | 0.74 | Pd 43% | 2.82 | −1.10 | 2.94 | 1.56 |
| 5 | 1.08 | K 49% | 0.91 | 2.26 | 2.30 | 1.82 |
| 6 | 1.25 | K 52% | 3.01 | 3.40 | 8.86 | 5.09 |
| 7 | 1.34 | K 59% | 7.21 | 8.09 | 11.64 | 8.98 |
| 8 | 1.49 | K 56% | 0.38 | 0.67 | 6.32 | 2.46 |
| 9 | 1.57 | O 34% | 0.51 | 4.15 | 2.10 | 2.25 |
| 10 | 1.58 | Pd 33% | 0.15 | 1.39 | 3.28 | 1.61 |
| 11 | 1.73 | K 42% | 0.73 | 0.23 | 0.72 | 0.56 |
| 12 | 1.95 | K 78% | 2.72 | 0.91 | 2.66 | 2.10 |
| 13 | 2.05 | K 53% | 0.72 | 0.86 | 1.46 | 1.01 |
| 14 | 2.13 | K 47% | 1.81 | 3.42 | 2.34 | 2.53 |
| 15 | 2.17 | K 73% | 5.41 | 6.53 | 5.55 | 5.83 |
| 16 | 2.39 | K 61% | 4.42 | 5.11 | 3.99 | 4.51 |
| 17 | 2.39 | K 65% | 4.42 | 5.11 | 3.99 | 4.51 |
| 18 | 2.63 | K 62% | 0.60 | 1.94 | 1.43 | 1.32 |
| 19 | 2.68 | K 78% | 1.87 | 1.45 | 3.51 | 2.28 |
| 20 | 2.74 | O 44% | 1.87 | 2.02 | 3.98 | 2.62 |
| 21 | 2.85 | K 46% | 1.40 | 1.14 | 2.10 | 1.55 |
| 22 | 2.93 | K 56% | 1.21 | 0.75 | 0.60 | 0.85 |
| 23 | 3.03 | K 43% | 1.90 | 3.02 | 2.19 | 2.37 |
| 24 | 3.21 | K 45% | 1.03 | 1.24 | 1.89 | 1.38 |
| 25 | 3.26 | O 35% | 0.40 | −0.36 | 1.16 | 0.40 |
| 26 | 3.36 | K 55% | 1.55 | 1.32 | 1.52 | 1.46 |
| 27 | 3.40 | O 56% | 0.69 | 1.23 | 1.42 | 1.11 |
| 28 | 3.46 | O 42% | 1.17 | 0.84 | 2.11 | 1.37 |
| 29 | 3.67 | K 57% | 0.97 | 1.54 | 1.94 | 1.48 |
| 30 | 3.77 | K 45% | 0.60 | 0.86 | 1.67 | 1.04 |
| 31 | 3.78 | K 55% | 1.52 | 1.64 | 3.02 | 2.06 |
| 32 | 3.95 | O 36% | 1.35 | 1.21 | 1.31 | 1.29 |
| 33 | 4.03 | K 41% | 1.02 | 1.25 | 1.95 | 1.41 |
| 34 | 4.13 | O 43% | 1.17 | 1.33 | 1.80 | 1.43 |
| 35 | 4.16 | K 42% | 1.53 | 0.55 | 1.45 | 1.17 |
| 36 | 4.38 | K 54% | 0.66 | 0.94 | 1.39 | 1.00 |
| 37 | 4.38 | O 47% | 1.64 | 1.38 | 1.74 | 1.59 |
| 38 | 4.61 | O 42% | 0.61 | 0.79 | 1.60 | 1.00 |
| 39 | 4.79 | K 51% | 1.73 | 1.26 | 1.05 | 1.34 |
| 40 | 4.89 | K 51% | 1.16 | 1.02 | 1.65 | 1.28 |
| 41 | 4.92 | K 61% | 0.75 | 0.96 | 1.64 | 1.12 |
| 42 | 5.09 | O 45% | 0.89 | 1.15 | 1.60 | 1.21 |
| 43 | 5.14 | K 58% | 0.91 | 1.17 | 0.97 | 1.02 |
| 44 | 5.16 | K 45% | 2.22 | 1.55 | 1.60 | 1.79 |
| 45 | 5.26 | O 45% | 0.54 | 1.13 | 1.74 | 1.13 |
| 46 | 5.32 | O 46% | 0.96 | 1.53 | 2.00 | 1.50 |
| 47 | 5.34 | O 44% | 1.65 | 1.75 | 1.16 | 1.52 |
| 48 | 5.41 | Pd 65% | −0.04 | 0.30 | 0.58 | 0.28 |
| 49 | 5.48 | O 59% | 0.61 | 1.72 | 1.69 | 1.34 |
| 50 | 5.62 | K 46% | 1.08 | 1.29 | 1.64 | 1.34 |
| 51 | 5.62 | K 46% | 1.08 | 1.29 | 1.64 | 1.34 |
| 52 | 5.77 | O 38% | 1.14 | 0.76 | 1.15 | 1.02 |
| 53 | 6.15 | K 53% | 1.27 | 0.60 | 1.35 | 1.07 |
| 54 | 6.40 | Pd 47% | 0.75 | 0.52 | 0.26 | 0.51 |
| 55 | 6.93 | Pd 69% | 0.00 | 0.28 | 0.36 | 0.21 |
| 56 | 7.45 | O 69% | 0.51 | 0.87 | 0.23 | 0.53 |
| 57 | 7.54 | O 64% | 0.82 | 0.71 | 0.39 | 0.64 |
| 58 | 7.77 | O 69% | 0.91 | 0.92 | 0.51 | 0.78 |
| 59 | 7.80 | Pd 53% | 1.28 | 0.53 | 0.23 | 0.68 |
| 60 | 9.66 | Pd 80% | 0.93 | 0.07 | 0.06 | 0.36 |
| 61 | 10.05 | O 96% | 0.38 | 0.32 | 0.58 | 0.43 |
| 62 | 10.08 | O 95% | 0.35 | 0.30 | 0.53 | 0.40 |
| 63 | 10.35 | O 95% | 0.34 | 0.00 | 0.15 | 0.16 |
| 64 | 10.35 | O 97% | 0.40 | −0.02 | 0.24 | 0.20 |
| 65 | 10.89 | O 89% | 0.23 | 0.03 | 0.16 | 0.14 |
| 66 | 10.90 | O 87% | 0.25 | 0.04 | 0.20 | 0.16 |
| 67 | 11.52 | O 86% | 0.02 | 0.20 | 0.35 | 0.19 |
| 68 | 11.55 | O 86% | 0.05 | 0.08 | 0.07 | 0.07 |
| 69 | 11.57 | O 87% | 0.10 | 0.09 | 0.15 | 0.11 |
| 70 | 11.64 | O 80% | 0.15 | −0.01 | 0.11 | 0.09 |
| 71 | 11.71 | O 89% | 0.02 | 0.03 | −0.01 | 0.01 |
| 72 | 11.74 | O 80% | 0.10 | 0.11 | 0.30 | 0.17 |
| 73 | 11.79 | O 87% | 0.42 | 0.26 | 0.12 | 0.27 |
| 74 | 11.81 | O 82% | 0.03 | 0.23 | 0.39 | 0.22 |
| 75 | 11.87 | O 85% | 0.39 | 0.27 | 0.14 | 0.27 |
| 76 | 11.94 | O 80% | 0.06 | 0.18 | 0.29 | 0.18 |
| 77 | 12.02 | O 84% | 0.19 | 0.11 | 0.35 | 0.22 |
| 78 | 12.23 | O 83% | 0.07 | 0.00 | −0.13 | −0.02 |
| 79 | 12.72 | O 97% | 0.57 | 0.24 | 0.27 | 0.36 |
| 80 | 13.22 | O 88% | 0.41 | 0.20 | 0.07 | 0.22 |
| 81 | 13.61 | O 97% | 0.26 | 0.09 | 0.19 | 0.18 |
| 82 | 13.81 | O 79% | 0.67 | 0.09 | 0.30 | 0.35 |
| 83 | 13.82 | O 94% | 0.34 | 0.25 | 0.38 | 0.32 |
| 84 | 13.98 | O 85% | 0.44 | 0.29 | 0.48 | 0.40 |
| 85 | 13.99 | O 87% | 0.15 | 0.56 | −0.01 | 0.23 |
| 86 | 14.23 | O 77% | 0.07 | 0.67 | −0.06 | 0.23 |
| 87 | 14.52 | O 83% | 0.38 | 0.30 | 0.36 | 0.34 |
| 88 | 15.13 | O 80% | 0.58 | 0.36 | 0.11 | 0.35 |
| 89 | 15.65 | O 82% | 0.71 | 0.21 | 0.16 | 0.36 |
| 90 | 17.01 | O 85% | 0.16 | 0.03 | 0.06 | 0.08 |
| 91 | 17.52 | O 98% | 0.07 | 0.15 | 0.02 | 0.08 |
| 92 | 17.86 | O 93% | 0.03 | 0.25 | 0.04 | 0.10 |
| 93 | 24.66 | O 79% | 0.31 | 0.01 | −0.18 | 0.05 |
| 94 | 24.88 | O 83% | 0.26 | 0.03 | −0.19 | 0.03 |
| 95 | 25.89 | O 90% | 0.26 | 0.27 | 0.08 | 0.21 |
| 96 | 25.90 | O 86% | 0.26 | 0.28 | 0.11 | 0.22 |
| 97 | 26.04 | O 87% | 0.10 | 0.04 | 0.15 | 0.10 |
| 98 | 26.10 | O 84% | 0.12 | 0.05 | 0.16 | 0.11 |
| 99 | 26.34 | O 78% | 0.15 | 0.11 | 0.18 | 0.14 |
| 100 | 26.69 | O 75% | 0.15 | 0.11 | 0.09 | 0.12 |
| 101 | 27.16 | O 70% | 0.10 | 0.13 | 0.22 | 0.15 |
| 102 | 27.16 | O 70% | 0.10 | 0.13 | 0.22 | 0.15 |
| 103 | 27.46 | O 68% | 0.10 | 0.11 | 0.28 | 0.16 |
| 104 | 27.54 | O 69% | 0.15 | 0.15 | 0.25 | 0.18 |
| 105 | 27.72 | O 66% | 0.14 | 0.29 | 0.24 | 0.22 |
| 106 | 28.02 | O 68% | 0.31 | 0.18 | 0.25 | 0.25 |
| 107 | 28.14 | O 67% | 0.30 | 0.10 | 0.32 | 0.24 |
| 108 | 28.57 | O 67% | 0.17 | 0.27 | 0.25 | 0.23 |

Over the whole mesh, with the branches numbered by frequency at each wave vector:

| Branch | Range (THz) | Mean γ | Its standard deviation | Heat capacity at 300 K (k) | Mostly |
| --- | --- | --- | --- | --- | --- |
| 1 | 0.19 to 0.98 | 4.50 | 2.87 | 0.999 | Pd 31% |
| 2 | 0.26 to 1.08 | 3.91 | 2.42 | 0.998 | K 35% |
| 3 | 0.42 to 1.20 | 3.68 | 1.74 | 0.998 | K 36% |
| 4 | 0.78 to 1.40 | 3.08 | 1.45 | 0.997 | K 38% |
| 5 | 0.87 to 1.56 | 3.92 | 1.63 | 0.996 | K 46% |
| 6 | 1.03 to 1.64 | 3.69 | 1.62 | 0.996 | K 46% |
| 7 | 1.24 to 1.67 | 3.64 | 1.51 | 0.995 | K 45% |
| 8 | 1.38 to 1.80 | 3.31 | 1.12 | 0.995 | K 46% |
| 9 | 1.51 to 1.90 | 2.62 | 0.95 | 0.994 | K 48% |
| 10 | 1.60 to 1.97 | 2.35 | 0.82 | 0.993 | K 48% |
| 11 | 1.72 to 2.05 | 2.19 | 0.78 | 0.992 | K 48% |
| 12 | 1.85 to 2.12 | 2.43 | 0.84 | 0.991 | K 55% |
| 13 | 1.99 to 2.22 | 2.38 | 0.74 | 0.991 | K 56% |
| 14 | 2.10 to 2.37 | 2.62 | 0.88 | 0.990 | K 58% |
| 15 | 2.16 to 2.47 | 2.40 | 0.81 | 0.989 | K 52% |
| 16 | 2.25 to 2.58 | 2.57 | 0.88 | 0.988 | K 52% |
| 17 | 2.34 to 2.64 | 1.98 | 0.63 | 0.987 | K 48% |
| 18 | 2.44 to 2.71 | 1.90 | 0.51 | 0.986 | K 48% |
| 19 | 2.62 to 2.81 | 2.15 | 0.58 | 0.985 | K 52% |
| 20 | 2.70 to 2.89 | 2.07 | 0.62 | 0.984 | K 48% |
| 21 | 2.81 to 2.99 | 2.08 | 0.56 | 0.983 | K 48% |
| 22 | 2.88 to 3.08 | 1.95 | 0.53 | 0.981 | K 48% |
| 23 | 2.94 to 3.18 | 1.59 | 0.49 | 0.980 | K 46% |
| 24 | 3.01 to 3.26 | 1.63 | 0.45 | 0.979 | K 49% |
| 25 | 3.14 to 3.36 | 1.65 | 0.46 | 0.978 | K 48% |
| 26 | 3.25 to 3.45 | 1.67 | 0.38 | 0.976 | K 53% |
| 27 | 3.40 to 3.57 | 1.67 | 0.38 | 0.975 | K 53% |
| 28 | 3.48 to 3.69 | 1.62 | 0.31 | 0.973 | K 48% |
| 29 | 3.61 to 3.81 | 1.56 | 0.30 | 0.971 | K 48% |
| 30 | 3.69 to 3.89 | 1.53 | 0.30 | 0.970 | K 45% |
| 31 | 3.77 to 3.95 | 1.27 | 0.38 | 0.969 | K 36% |
| 32 | 3.84 to 4.04 | 1.35 | 0.28 | 0.967 | K 39% |
| 33 | 3.95 to 4.18 | 1.35 | 0.29 | 0.966 | K 39% |
| 34 | 4.03 to 4.27 | 1.31 | 0.21 | 0.964 | K 39% |
| 35 | 4.16 to 4.36 | 1.28 | 0.20 | 0.962 | K 39% |
| 36 | 4.29 to 4.52 | 1.28 | 0.20 | 0.960 | K 40% |
| 37 | 4.38 to 4.60 | 1.24 | 0.21 | 0.958 | K 42% |
| 38 | 4.48 to 4.66 | 1.29 | 0.23 | 0.957 | K 42% |
| 39 | 4.54 to 4.89 | 1.21 | 0.19 | 0.954 | K 42% |
| 40 | 4.63 to 4.94 | 1.09 | 0.19 | 0.953 | K 40% |
| 41 | 4.79 to 5.05 | 1.21 | 0.18 | 0.951 | K 45% |
| 42 | 4.86 to 5.10 | 1.21 | 0.19 | 0.949 | K 41% |
| 43 | 4.91 to 5.16 | 1.22 | 0.19 | 0.948 | K 46% |
| 44 | 4.97 to 5.23 | 1.26 | 0.20 | 0.946 | K 41% |
| 45 | 5.06 to 5.28 | 1.12 | 0.21 | 0.945 | O 38% |
| 46 | 5.12 to 5.37 | 1.21 | 0.24 | 0.943 | O 40% |
| 47 | 5.28 to 5.43 | 1.24 | 0.26 | 0.941 | O 40% |
| 48 | 5.38 to 5.60 | 1.21 | 0.23 | 0.939 | O 43% |
| 49 | 5.46 to 5.67 | 1.37 | 0.18 | 0.937 | O 45% |
| 50 | 5.54 to 5.74 | 1.27 | 0.15 | 0.935 | O 43% |
| 51 | 5.63 to 5.82 | 1.13 | 0.20 | 0.933 | K 39% |
| 52 | 5.77 to 5.98 | 1.13 | 0.18 | 0.930 | K 41% |
| 53 | 5.95 to 6.19 | 0.97 | 0.06 | 0.925 | K 49% |
| 54 | 6.04 to 6.46 | 0.75 | 0.14 | 0.919 | Pd 34% |
| 55 | 6.72 to 6.94 | 0.38 | 0.13 | 0.905 | Pd 55% |
| 56 | 7.01 to 7.51 | 0.59 | 0.05 | 0.894 | O 59% |
| 57 | 7.50 to 7.67 | 0.64 | 0.05 | 0.886 | O 64% |
| 58 | 7.65 to 7.81 | 0.74 | 0.06 | 0.882 | O 63% |
| 59 | 7.80 to 8.33 | 0.50 | 0.14 | 0.873 | O 52% |
| 60 | 8.51 to 9.64 | 0.26 | 0.06 | 0.841 | Pd 70% |
| 61 | 10.05 to 10.17 | 0.33 | 0.09 | 0.808 | O 96% |
| 62 | 10.06 to 10.22 | 0.39 | 0.04 | 0.806 | O 95% |
| 63 | 10.25 to 10.35 | 0.22 | 0.05 | 0.802 | O 95% |
| 64 | 10.27 to 10.38 | 0.20 | 0.04 | 0.800 | O 95% |
| 65 | 10.88 to 11.06 | 0.16 | 0.01 | 0.778 | O 88% |
| 66 | 10.90 to 11.07 | 0.17 | 0.02 | 0.778 | O 88% |
| 67 | 11.38 to 11.52 | 0.17 | 0.03 | 0.761 | O 85% |
| 68 | 11.43 to 11.62 | 0.12 | 0.03 | 0.759 | O 84% |
| 69 | 11.56 to 11.65 | 0.13 | 0.06 | 0.756 | O 84% |
| 70 | 11.61 to 11.68 | 0.11 | 0.06 | 0.755 | O 83% |
| 71 | 11.65 to 11.74 | 0.13 | 0.03 | 0.753 | O 81% |
| 72 | 11.68 to 11.77 | 0.14 | 0.04 | 0.752 | O 82% |
| 73 | 11.72 to 11.83 | 0.14 | 0.09 | 0.750 | O 85% |
| 74 | 11.78 to 11.86 | 0.23 | 0.07 | 0.749 | O 86% |
| 75 | 11.83 to 11.89 | 0.29 | 0.05 | 0.747 | O 87% |
| 76 | 11.89 to 11.97 | 0.15 | 0.03 | 0.745 | O 82% |
| 77 | 12.02 to 12.17 | 0.17 | 0.04 | 0.739 | O 83% |
| 78 | 12.21 to 12.25 | −0.03 | 0.02 | 0.734 | O 88% |
| 79 | 12.68 to 12.76 | 0.35 | 0.01 | 0.716 | O 93% |
| 80 | 13.22 to 13.29 | 0.27 | 0.02 | 0.696 | O 93% |
| 81 | 13.61 to 13.80 | 0.29 | 0.07 | 0.681 | O 89% |
| 82 | 13.71 to 13.85 | 0.35 | 0.03 | 0.677 | O 88% |
| 83 | 13.83 to 14.09 | 0.29 | 0.05 | 0.671 | O 85% |
| 84 | 13.88 to 14.15 | 0.26 | 0.03 | 0.667 | O 83% |
| 85 | 14.01 to 14.58 | 0.28 | 0.03 | 0.659 | O 80% |
| 86 | 14.24 to 14.78 | 0.25 | 0.03 | 0.652 | O 80% |
| 87 | 14.51 to 15.04 | 0.29 | 0.05 | 0.640 | O 84% |
| 88 | 15.12 to 15.44 | 0.28 | 0.06 | 0.623 | O 82% |
| 89 | 15.46 to 15.98 | 0.30 | 0.06 | 0.610 | O 85% |
| 90 | 15.94 to 17.16 | 0.12 | 0.03 | 0.572 | O 85% |
| 91 | 17.52 to 17.64 | 0.08 | 0.01 | 0.538 | O 97% |
| 92 | 17.65 to 17.92 | 0.09 | 0.01 | 0.530 | O 94% |
| 93 | 24.65 to 24.88 | 0.04 | 0.01 | 0.310 | O 82% |
| 94 | 24.82 to 25.02 | 0.06 | 0.01 | 0.306 | O 85% |
| 95 | 25.83 to 25.92 | 0.20 | 0.01 | 0.282 | O 85% |
| 96 | 25.87 to 25.99 | 0.19 | 0.03 | 0.280 | O 91% |
| 97 | 26.01 to 26.13 | 0.12 | 0.01 | 0.277 | O 90% |
| 98 | 26.12 to 26.37 | 0.13 | 0.01 | 0.274 | O 85% |
| 99 | 26.36 to 26.68 | 0.15 | 0.01 | 0.266 | O 75% |
| 100 | 26.54 to 26.96 | 0.15 | 0.01 | 0.262 | O 73% |
| 101 | 27.12 to 27.35 | 0.17 | 0.01 | 0.250 | O 69% |
| 102 | 27.19 to 27.52 | 0.17 | 0.01 | 0.246 | O 68% |
| 103 | 27.35 to 27.66 | 0.17 | 0.01 | 0.243 | O 68% |
| 104 | 27.48 to 27.88 | 0.19 | 0.02 | 0.239 | O 68% |
| 105 | 27.75 to 28.05 | 0.21 | 0.02 | 0.235 | O 67% |
| 106 | 27.98 to 28.22 | 0.22 | 0.02 | 0.231 | O 68% |
| 107 | 28.15 to 28.47 | 0.21 | 0.02 | 0.227 | O 68% |
| 108 | 28.47 to 28.81 | 0.22 | 0.01 | 0.219 | O 68% |

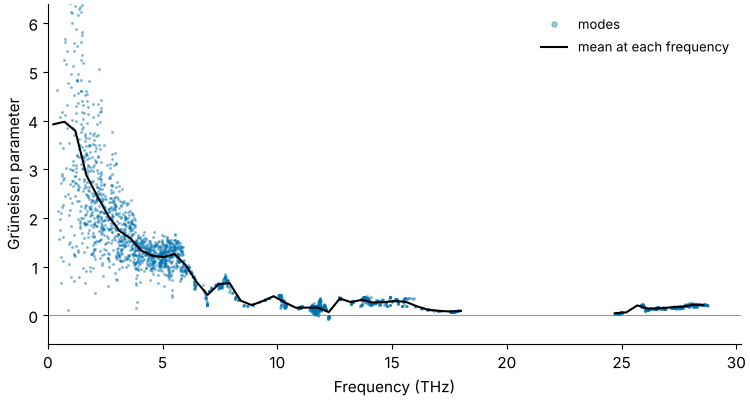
The volume Grüneisen parameters of 2,500 modes of S2 picked at random from the mesh, of which 15 lie outside the plot. A positive one softens as the crystal swells. Modes with a negative one hold 0.9% of the heat capacity at 300 K.

#### Expansion to first order

Warming at a fixed cell builds up a thermal pressure, positive in compression, whose slope with temperature is Σ c·γᵢ/V over the modes, where c is a mode's heat capacity. Letting the cell yield turns that into α = S·Σ c·γ/V. At 300 K, Cv = 2.3470 k per atom and V = 16.944 Å³ per atom, so Cv/V = 1.9124 MPa/K.

| Direction | γ, weighted by heat capacity | Thermal pressure's slope (MPa/K) | α (10⁻⁶/K) |
| --- | --- | --- | --- |
| xx | 1.134 | 2.169 | 3.71 |
| yy | 1.227 | 2.346 | 37.27 |
| zz | 1.517 | 2.900 | 63.14 |
| yz | 0.101 | 0.193 | 49.43 |
| xz | −0.077 | −0.147 | −26.53 |
| xy | −0.077 | −0.148 | −11.97 |

The first three add up to a volume coefficient of 104.1×10⁻⁶/K, and the shears are engineering strains. The tensor's principal values are 0.9, 22.4, 80.8×10⁻⁶/K. Zero-point motion alone swells the static cell by 1.05% in volume. The heat capacity at constant pressure adds T·V·α·C·α, which is 0.1082 k per atom at 300 K.

| T (K) | γ = αBV/Cv | α along a (10⁻⁶/K) | along b | along c | α volume | Volume over the static one (%) | Cp (J/(K mol of atoms)) |
| --- | --- | --- | --- | --- | --- | --- | --- |
| 30 | 3.072 | −2.07 | 12.42 | 28.71 | 36.06 | 1.089 | 2.943 |
| 40 | 2.733 | −1.67 | 17.05 | 36.44 | 48.39 | 1.132 | 4.448 |
| 50 | 2.503 | −1.20 | 20.63 | 42.55 | 58.32 | 1.185 | 5.866 |
| 75 | 2.159 | −0.13 | 26.47 | 52.70 | 75.11 | 1.354 | 8.805 |
| 100 | 1.944 | 0.73 | 29.76 | 58.33 | 84.77 | 1.555 | 11.090 |
| 125 | 1.786 | 1.41 | 31.79 | 61.66 | 90.73 | 1.775 | 12.972 |
| 150 | 1.667 | 1.96 | 33.15 | 63.75 | 94.69 | 2.007 | 14.555 |
| 200 | 1.505 | 2.77 | 34.85 | 66.12 | 99.53 | 2.494 | 17.060 |
| 250 | 1.402 | 3.32 | 35.85 | 67.36 | 102.33 | 2.999 | 18.946 |
| 300 | 1.332 | 3.70 | 36.51 | 68.10 | 104.13 | 3.515 | 20.413 |
| 350 | 1.283 | 3.98 | 36.97 | 68.59 | 105.36 | 4.039 | 21.577 |
| 400 | 1.247 | 4.19 | 37.30 | 68.93 | 106.25 | 4.569 | 22.515 |

Under 30 K the mesh is too coarse for the few modes that count. By 450 K the strain from warming has passed 1.7% in the mean or 3% in one direction, and a theory of first order gives no value.

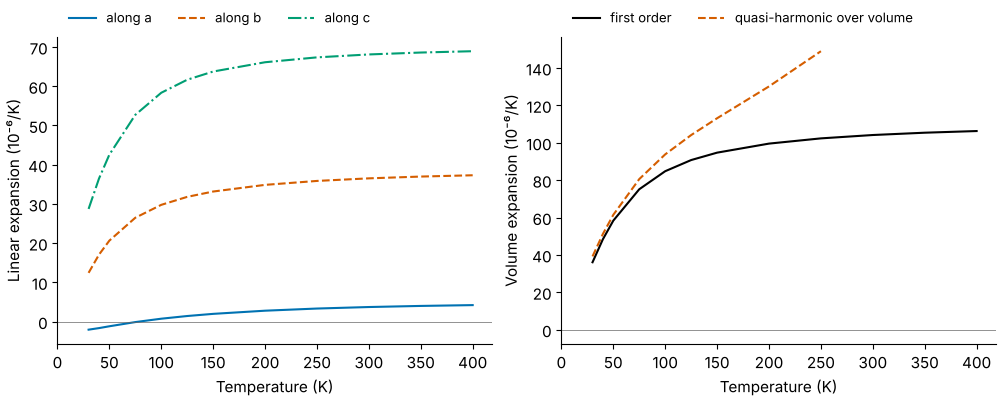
The coefficients of thermal expansion of S2, along the conventional cell's axes to first order (left) and of its volume (right). The first-order curves end before the strain from warming passes 1.7% in the mean or 3% in one direction. The quasi-harmonic curve ends where its least free energy leaves the volumes in the fit, or at 1,000 K.

#### The quasi-harmonic approximation over volume

At each of these volumes the cell's shape and the atoms were relaxed in the static potential, and the phonons were calculated again. Energies are in meV per atom, the static one being measured from the static minimum.

| Change (%) | Volume (Å³/atom) | Static energy | Static pressure (GPa) | Lowest mode (THz) | Mean (THz) | Phonons' free energy at 0 K | 300 K | 600 K | 900 K | In the fit |
| --- | --- | --- | --- | --- | --- | --- | --- | --- | --- | --- |
| −3.5 | 16.351 | 1.76 | 0.994 | 0.29i | 10.138 | 62.89 | 22.16 | −82.08 | −223.12 | no |
| −2.0 | 16.605 | 0.55 | 0.537 | 0.20 | 10.068 | 62.46 | 20.91 | −84.46 | −226.66 | yes |
| −1.0 | 16.774 | 0.13 | 0.257 | 0.18 | 10.023 | 62.18 | 20.10 | −85.99 | −228.92 | yes |
| 0.0 | 16.944 | 0.00 | 0.000 | 0.18 | 9.979 | 61.91 | 19.25 | −87.60 | −231.31 | yes |
| 1.0 | 17.113 | 0.12 | −0.230 | 0.16 | 9.937 | 61.64 | 18.34 | −89.34 | −233.90 | yes |
| 2.0 | 17.283 | 0.48 | −0.432 | 0.15 | 9.900 | 61.41 | 17.55 | −90.86 | −236.16 | yes |
| 3.5 | 17.537 | 1.35 | −0.651 | 0.07 | 9.852 | 61.12 | 16.32 | −93.23 | −239.69 | yes |
| 5.0 | 17.791 | 2.53 | −0.833 | 0.29i | 9.810 | 60.86 | 15.56 | −94.54 | −241.51 | no |
| 7.0 | 18.130 | 3.74 | −0.480 | 0.26i | 9.934 | 61.63 | 19.22 | −87.47 | −231.04 | no |
| 9.5 | 18.553 | 5.19 | −0.640 | 0.18 | 9.914 | 61.50 | 19.04 | −87.82 | −231.59 | no |

Modes that are imaginary or under 0.1 THz are left out of the sums, and take their entropy with them. So the fit uses the longest run of volumes round the static one in which a real lowest mode keeps a third of its frequency, the share that is left out changes by under 0.05%, the cell relaxed, and the results lie on smooth curves.

The static energy is fitted by a third-order Birch–Murnaghan curve, which gives the calculated pressures within 0.02 GPa, and the phonons' free energy by a parabola, which misses it at 300 K by at most 0.042 meV per atom. Their sum F is least at the equilibrium volume. There B = V·∂²F/∂V², α = (∂s/∂V)/B with s the entropy, and Cp = Cv + T·V·B·α².

| T (K) | Volume (Å³/atom) | B (GPa) | α volume (10⁻⁶/K) | The same to first order | Cp (J/(K mol of atoms)) |
| --- | --- | --- | --- | --- | --- |
| 0 | 17.1117 | 23.3 | 0.0 | 0.0 | 0.000 |
| 50 | 17.1380 | 22.3 | 61.4 | 58.3 | 5.977 |
| 75 | 17.1687 | 21.6 | 80.5 | 75.1 | 8.908 |
| 100 | 17.2063 | 20.9 | 93.8 | 84.8 | 11.183 |
| 125 | 17.2489 | 20.1 | 104.1 | 90.7 | 13.063 |
| 150 | 17.2960 | 19.3 | 113.1 | 94.7 | 14.657 |
| 200 | 17.4013 | 17.6 | 130.1 | 99.5 | 17.217 |
| 250 | 17.5229 | 15.8 | 149.0 | 102.3 | 19.223 |

By 300 K the least free energy has left the volumes in the fit, and no value is given.

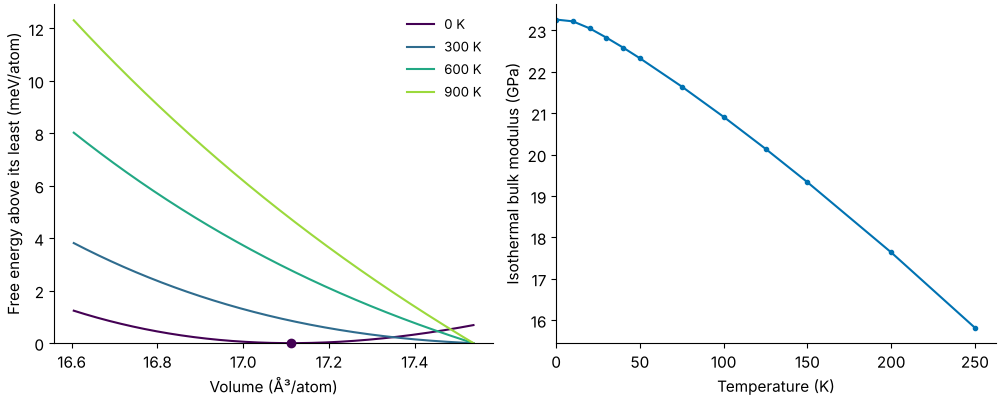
The fitted quasi-harmonic free energy of S2 against volume, each curve measured from its own lowest value, with a dot on each minimum that lies inside the range (left). The bulk modulus is the curvature at the minimum (right).

#### Error bars

The first-order calculation was repeated with a supercell of 1080 atoms, a mesh of 8×6×4 and strains of ±1.0%. Its lowest mode is 0.23 THz. At 300 K the two runs give the following.

| Run | α along a (10⁻⁶/K) | along b | along c | α volume | γ = αBV/Cv | Static B (GPa) | Cp (J/(K mol of atoms)) | Entropy (J/(K mol of atoms)) |
| --- | --- | --- | --- | --- | --- | --- | --- | --- |
| Main | 3.70 | 36.51 | 68.10 | 104.13 | 1.33 | 24.46 | 20.41 | 26.27 |
| Repeated | 4.55 | 43.36 | 54.97 | 98.82 | 1.26 | 24.42 | 20.31 | 26.27 |

The route over volume ends at 250 K, so the two theories' difference there is carried to 300 K in proportion to the temperature.

The potential was tested against r²SCAN+rVV10 in a cell of 36 atoms of S2, at rest and with every atom moved at random by about 0.06 Å along each axis, one way and then the opposite way. The part of the forces that changes sign is harmonic, and the part that keeps its sign is anharmonic.

| Part | DFT's rms force (eV/Å) | The potential's over DFT's, by least squares | Rms miss |
| --- | --- | --- | --- |
| Harmonic | 2.0649 | 1.00 | 2% |
| Anharmonic | 0.5277 | 1.00 | 2% |

Scaling each set of constants to match DFT gives a further row. The expansion goes as the cubic constants over the square of the harmonic ones, γ as their plain ratio, B as the harmonic ones, and the entropy as −1.5R times their logarithm.

| Value | Source | Arithmetic | Change |
| --- | --- | --- | --- |
| Volume expansion, first order (10⁻⁶/K) | supercell, mesh and strain | 98.82 − 104.13 | −5.31 |
| Volume expansion, first order (10⁻⁶/K) | the two theories | (148.96 − 102.33) × 300/250 | 55.96 |
| Volume expansion, first order (10⁻⁶/K) | the potential against DFT | 104.13 × (1.00²/1.00 − 1) | 0.00 |
| Grüneisen parameter, αBV/Cv | supercell, mesh and strain | 1.26 − 1.33 | −0.07 |
| Grüneisen parameter, αBV/Cv | the two theories | 55.96 × 0.0128, which is BV/Cv in 10⁶ K | 0.72 |
| Grüneisen parameter, αBV/Cv | the potential against DFT | 1.33 × (1.00/1.00 − 1) | 0.00 |
| Cp (J/(K mol of atoms)) | supercell, mesh and strain | 20.31 − 20.41 | −0.10 |
| Cp (J/(K mol of atoms)) | the expansion's bar | 2 × 56.21/104.13 × 0.90, which is Cp − Cv | 0.97 |
| Vibrational entropy (J/(K mol of atoms)) | supercell, mesh and strain | 26.27 − 26.27 | 0.00 |
| Vibrational entropy (J/(K mol of atoms)) | the potential against DFT | 1.5R × ln 1.00 | 0.00 |
| Static bulk modulus (GPa) | supercell, mesh and strain | 24.42 − 24.46 | −0.04 |
| Static bulk modulus (GPa) | the potential against DFT | 24.46 × (1/1.00 − 1) | 0.00 |

A value's bar is the root of the sum of the squares of its changes, and at least one in the last place that is printed.

### The polymorph's values

| At 300 K | Value | Error bar | The bar covers |
| --- | --- | --- | --- |
| Volume expansion, first order (10⁻⁶/K) | 104.1 | ±56.2 | supercell, mesh and strain; the two theories; the potential against DFT |
| Grüneisen parameter, αBV/Cv | 1.33 | ±0.72 | supercell, mesh and strain; the two theories; the potential against DFT |
| Cp (J/(K mol of atoms)) | 20.41 | ±0.98 | supercell, mesh and strain; the expansion's bar |
| Vibrational entropy (J/(K mol of atoms)) | 26.27 | ±0.01 | supercell, mesh and strain; the potential against DFT |
| Static bulk modulus (GPa) | 24.5 | ±0.1 | supercell, mesh and strain; the potential against DFT |
| Cp (J/(g K)) | 0.580 | ±0.028 | supercell, mesh and strain; the expansion's bar |
| Debye temperature of the hot limit, from the mean square frequency (K) | 804 | not calculated | nothing |

The linear expansion of S2 at 300 K, to first order and in 10⁻⁶/K, is:

| Run | Along a | Along b | Along c | Least principal value | Middle | Greatest |
| --- | --- | --- | --- | --- | --- | --- |
| Main | 3.7 | 36.5 | 68.1 | 0.9 | 22.4 | 80.8 |
| Repeated with other settings | 4.6 | 43.4 | 55.0 | 0.9 | 23.5 | 74.4 |

As a test, six supercells were drawn from the harmonic phonons' own distribution of displacements, with zero-point motion. This is the rms force that the harmonic constants miss in them, as a share of the whole, at the first of 100, 300 and 600 K where it passes 40%. The test's supercell is smaller than the phonons', and has harmonic constants of its own. A large share need not shift an element's mean frequency much.

| T (K) | All atoms of S2 | O | K | Cr | Pd |
| --- | --- | --- | --- | --- | --- |
| 300 | 39% | 47% | 52% | 28% | 23% |
| 600 | 52% | 60% | 73% | 37% | 28% |

No bar covers anharmonicity beyond the quasi-harmonic level or the functional's error. The test against DFT enters only as overall ratios of the forces in a fixed cell, and strains nothing, so the potential's error can be far over these bars, most of all in the bulk modulus. In S2 52% of the rms force at 600 K isn't harmonic, so its values at that temperature and above are rough. For K in S2 52% of the rms force isn't harmonic at 300 K, so that element's motion is rough from there. No separate long-range electric term is added to the phonons, so the splitting of longitudinal from transverse optical modes is missing at Γ and rough near it. Values above room temperature assume that the phase survives.

## Thermal conductivity of the lattice of polymorph S2

The phonons here are calculated in the learned interatomic potential that was used for the structure search.

Phonons carry heat in two ways. Each mode travels as a particle until it is scattered, which gives κ = Σ c·v·v·τ/V from its heat capacity c, group velocity v and lifetime τ. Where branches lie closer together than their widths, heat also passes between them like a wave. That second part, the coherence, comes from the terms of the Green–Kubo formula that join two different branches at one wave vector, each weighted by a Lorentzian of their difference in frequency with the sum of their widths. It is negligible in simple crystals, but its share grows with temperature, and it can dominate in large or soft cells. Both need the modes' widths, and so the cubic part of the energy.

### Polymorph S2

The structure (36 atoms in the primitive cell) is at rest in the potential, and its harmonic constants come from a supercell of 2592 atoms.

#### How anharmonic it is

Six supercells were drawn at each temperature from the harmonic phonons' own distribution of displacements, with zero-point motion and without modes under 0.3 THz. The measure is the rms of the force that the harmonic constants miss, over the rms of the whole force. The test's supercell is smaller than the phonons', and has harmonic constants of its own. Perturbation theory is taken here to be rough where that passes 0.4.

| T (K) | All atoms | O | K | Cr | Pd |
| --- | --- | --- | --- | --- | --- |
| 100 | 0.210 | 0.226 | 0.316 | 0.191 | 0.186 |
| 300 | 0.389 | 0.467 | 0.519 | 0.277 | 0.233 |
| 600 | 0.524 | 0.598 | 0.729 | 0.368 | 0.277 |

#### Third-order force constants

Each atom of the primitive cell was moved by ±0.03 Å along each axis, together with each atom within 5.71 Å of it, in a supercell of 144 atoms. That took 61,848 supercells. From the force F on a third atom, Φ = −[F(+,+) − F(+,−) − F(−,+) + F(−,−)]/(4h²), where h is the step. The constants were kept for the 40,038 ordered sets of three atoms, the first in the primitive cell, that all lie within that range of one another. They should not depend on the order of the three, and averaging over the orders changed them by 0.27%. They should also sum to zero over any one atom, since moving the whole crystal costs nothing. The cut-off breaks that rule slightly, and restoring it changed them by 0.39%.

#### Widths

A mode decays into two others, or merges with one, at a rate given by the golden rule, and its width is that rate over 2π. The sum runs over a mesh of 144 wave vectors, of which 74 are distinct, with tetrahedra for the conservation of energy. Natural isotopes add a width that doesn't depend on temperature. Widths here are full widths in THz, and a lifetime is τ = 1/(2π × width). These are the optical modes at Γ. The rule fails for a mode that is wider than its frequency, and overstates the isotopes' width in a flat branch. No separate long-range electric term is added to the phonons, so the splitting of longitudinal from transverse optical modes is missing at Γ and rough near it.

| Mode | THz | Width at 100 K | 300 K | 600 K | From isotopes | Lifetime at 300 K (ps) |
| --- | --- | --- | --- | --- | --- | --- |
| 4 | 0.74 | 0.0343 | 0.1140 | 0.2306 | 0.0000 | 1.40 |
| 5 | 1.08 | 0.0479 | 0.1542 | 0.3107 | 0.0000 | 1.03 |
| 6 | 1.25 | 0.0868 | 0.2854 | 0.5763 | 0.0001 | 0.557 |
| 7 | 1.34 | 0.1588 | 0.5032 | 1.0121 | 0.0001 | 0.316 |
| 8 | 1.49 | 0.0835 | 0.2639 | 0.5310 | 0.0002 | 0.603 |
| 9 | 1.57 | 0.0734 | 0.2350 | 0.4735 | 0.0001 | 0.677 |
| 10 | 1.58 | 0.0661 | 0.2134 | 0.4310 | 0.0001 | 0.746 |
| 11 | 1.73 | 0.0794 | 0.2549 | 0.5136 | 0.0001 | 0.624 |
| 12 | 1.95 | 0.1456 | 0.4726 | 0.9533 | 0.0004 | 0.337 |
| 13 | 2.05 | 0.1007 | 0.3164 | 0.6365 | 0.0004 | 0.503 |
| 14 | 2.13 | 0.2139 | 0.6606 | 1.3257 | 0.0003 | 0.241 |
| 15 | 2.17 | 0.3334 | 1.0214 | 2.0477 | 0.0007 | 0.156 |
| 16 | 2.39 | 0.3394 | 1.0322 | 2.0680 | 0.0004 | 0.154 |
| 17 | 2.39 | 0.2407 | 0.7421 | 1.4895 | 0.0004 | 0.214 |
| 18 | 2.63 | 0.1881 | 0.5817 | 1.1681 | 0.0002 | 0.273 |
| 19 | 2.68 | 0.2799 | 0.8522 | 1.7078 | 0.0010 | 0.187 |
| 20 | 2.74 | 0.2126 | 0.6644 | 1.3357 | 0.0003 | 0.239 |
| 21 | 2.85 | 0.1698 | 0.5186 | 1.0396 | 0.0005 | 0.307 |
| 22 | 2.93 | 0.1917 | 0.5866 | 1.1763 | 0.0007 | 0.271 |
| 23 | 3.03 | 0.2076 | 0.6322 | 1.2673 | 0.0005 | 0.252 |
| 24 | 3.21 | 0.1455 | 0.4476 | 0.8984 | 0.0002 | 0.355 |
| 25 | 3.26 | 0.1034 | 0.3201 | 0.6430 | 0.0006 | 0.496 |
| 26 | 3.36 | 0.0941 | 0.2894 | 0.5809 | 0.0008 | 0.548 |
| 27 | 3.40 | 0.0964 | 0.3020 | 0.6080 | 0.0003 | 0.527 |
| 28 | 3.46 | 0.1261 | 0.3894 | 0.7829 | 0.0014 | 0.407 |
| 29 | 3.67 | 0.0980 | 0.2972 | 0.5957 | 0.0021 | 0.532 |
| 30 | 3.77 | 0.0924 | 0.2798 | 0.5611 | 0.0023 | 0.564 |
| 31 | 3.78 | 0.1959 | 0.5877 | 1.1764 | 0.0022 | 0.270 |
| 32 | 3.95 | 0.1876 | 0.5672 | 1.1377 | 0.0016 | 0.280 |
| 33 | 4.03 | 0.1984 | 0.5971 | 1.1957 | 0.0015 | 0.266 |
| 34 | 4.13 | 0.1407 | 0.4322 | 0.8693 | 0.0007 | 0.368 |
| 35 | 4.16 | 0.0871 | 0.2736 | 0.5522 | 0.0007 | 0.580 |
| 36 | 4.38 | 0.1190 | 0.3487 | 0.6965 | 0.0023 | 0.454 |
| 37 | 4.38 | 0.1362 | 0.4124 | 0.8281 | 0.0010 | 0.385 |
| 38 | 4.61 | 0.1407 | 0.4178 | 0.8364 | 0.0013 | 0.380 |
| 39 | 4.79 | 0.1392 | 0.4047 | 0.8078 | 0.0014 | 0.392 |
| 40 | 4.89 | 0.1098 | 0.3239 | 0.6480 | 0.0045 | 0.485 |
| 41 | 4.92 | 0.1532 | 0.4485 | 0.8969 | 0.0035 | 0.352 |
| 42 | 5.09 | 0.1148 | 0.3702 | 0.7503 | 0.0022 | 0.427 |
| 43 | 5.14 | 0.1170 | 0.3579 | 0.7217 | 0.0028 | 0.441 |
| 44 | 5.16 | 0.1810 | 0.5326 | 1.0653 | 0.0015 | 0.298 |
| 45 | 5.26 | 0.1231 | 0.3697 | 0.7424 | 0.0024 | 0.428 |
| 46 | 5.32 | 0.0931 | 0.2755 | 0.5525 | 0.0014 | 0.575 |
| 47 | 5.34 | 0.1015 | 0.3032 | 0.6082 | 0.0016 | 0.522 |
| 48 | 5.41 | 0.0318 | 0.1108 | 0.2366 | 0.0070 | 1.35 |
| 49 | 5.48 | 0.1016 | 0.2992 | 0.5996 | 0.0011 | 0.530 |
| 50 | 5.62 | 0.1400 | 0.4169 | 0.8365 | 0.0023 | 0.380 |
| 51 | 5.62 | 0.1420 | 0.4218 | 0.8460 | 0.0024 | 0.375 |
| 52 | 5.77 | 0.1947 | 0.5660 | 1.1325 | 0.0052 | 0.279 |
| 53 | 6.15 | 0.1842 | 0.5281 | 1.0555 | 0.0041 | 0.299 |
| 54 | 6.40 | 0.0855 | 0.2502 | 0.5020 | 0.0139 | 0.602 |
| 55 | 6.93 | 0.0443 | 0.1303 | 0.2616 | 0.0615 | 0.830 |
| 56 | 7.45 | 0.0793 | 0.2288 | 0.4583 | 0.0051 | 0.681 |
| 57 | 7.54 | 0.0839 | 0.2564 | 0.5200 | 0.0061 | 0.606 |
| 58 | 7.77 | 0.1071 | 0.3090 | 0.6199 | 0.0040 | 0.508 |
| 59 | 7.80 | 0.0635 | 0.1846 | 0.3709 | 0.0012 | 0.857 |
| 60 | 9.66 | 0.0277 | 0.0840 | 0.1713 | 0.0094 | 1.70 |
| 61 | 10.05 | 0.1427 | 0.3737 | 0.7403 | 0.0060 | 0.419 |
| 62 | 10.08 | 0.1169 | 0.3099 | 0.6148 | 0.0088 | 0.499 |
| 63 | 10.35 | 0.1010 | 0.2421 | 0.4731 | 0.0097 | 0.632 |
| 64 | 10.35 | 0.1153 | 0.2710 | 0.5279 | 0.0061 | 0.574 |
| 65 | 10.89 | 0.0770 | 0.1948 | 0.3842 | 0.0076 | 0.786 |
| 66 | 10.90 | 0.0687 | 0.1771 | 0.3503 | 0.0098 | 0.852 |
| 67 | 11.52 | 0.0460 | 0.1019 | 0.1967 | 0.0103 | 1.42 |
| 68 | 11.55 | 0.0459 | 0.1303 | 0.2630 | 0.0053 | 1.17 |
| 69 | 11.57 | 0.0519 | 0.1480 | 0.2978 | 0.0050 | 1.04 |
| 70 | 11.64 | 0.0576 | 0.1371 | 0.2685 | 0.0053 | 1.12 |
| 71 | 11.71 | 0.0482 | 0.1693 | 0.3522 | 0.0067 | 0.904 |
| 72 | 11.74 | 0.0510 | 0.1286 | 0.2539 | 0.0067 | 1.18 |
| 73 | 11.79 | 0.0572 | 0.1276 | 0.2468 | 0.0162 | 1.11 |
| 74 | 11.81 | 0.0464 | 0.1279 | 0.2554 | 0.0049 | 1.20 |
| 75 | 11.87 | 0.0589 | 0.1282 | 0.2464 | 0.0234 | 1.05 |
| 76 | 11.94 | 0.0487 | 0.1283 | 0.2550 | 0.0039 | 1.20 |
| 77 | 12.02 | 0.0361 | 0.0936 | 0.1863 | 0.0001 | 1.70 |
| 78 | 12.23 | 0.0600 | 0.2547 | 0.5408 | 0.1208 | 0.424 |
| 79 | 12.72 | 0.0819 | 0.3008 | 0.6250 | 0.0211 | 0.494 |
| 80 | 13.22 | 0.0846 | 0.2788 | 0.5725 | 0.0012 | 0.568 |
| 81 | 13.61 | 0.1338 | 0.4124 | 0.8347 | 0.0077 | 0.379 |
| 82 | 13.81 | 0.1124 | 0.3419 | 0.6924 | 0.0078 | 0.455 |
| 83 | 13.82 | 0.0555 | 0.1530 | 0.3093 | 0.0053 | 1.01 |
| 84 | 13.98 | 0.0356 | 0.0900 | 0.1807 | 0.0050 | 1.68 |
| 85 | 13.99 | 0.1204 | 0.2931 | 0.5768 | 0.0046 | 0.535 |
| 86 | 14.23 | 0.1095 | 0.2705 | 0.5447 | 0.0013 | 0.586 |
| 87 | 14.52 | 0.0734 | 0.1918 | 0.3835 | 0.0030 | 0.817 |
| 88 | 15.13 | 0.1933 | 0.4451 | 0.8603 | 0.0044 | 0.354 |
| 89 | 15.65 | 0.1339 | 0.3196 | 0.6190 | 0.0059 | 0.489 |
| 90 | 17.01 | 0.1091 | 0.2178 | 0.4088 | 0.0080 | 0.705 |
| 91 | 17.52 | 0.2119 | 0.3962 | 0.7325 | 0.0262 | 0.377 |
| 92 | 17.86 | 0.1337 | 0.2542 | 0.4711 | 0.0287 | 0.563 |
| 93 | 24.66 | 0.0127 | 0.0288 | 0.0561 | 0.0044 | 4.80 |
| 94 | 24.88 | 0.0092 | 0.0265 | 0.0540 | 0.0485 | 2.12 |
| 95 | 25.89 | 0.0434 | 0.0977 | 0.1878 | 0.1855 | 0.562 |
| 96 | 25.90 | 0.0498 | 0.1068 | 0.2032 | 0.1758 | 0.563 |
| 97 | 26.04 | 0.0592 | 0.1081 | 0.1987 | 0.0368 | 1.10 |
| 98 | 26.10 | 0.0418 | 0.0874 | 0.1660 | 0.0298 | 1.36 |
| 99 | 26.34 | 0.0224 | 0.0538 | 0.1047 | 0.0000 | 2.96 |
| 100 | 26.69 | 0.0402 | 0.1013 | 0.1972 | 0.0138 | 1.38 |
| 101 | 27.16 | 0.0236 | 0.0630 | 0.1236 | 0.0506 | 1.40 |
| 102 | 27.16 | 0.0211 | 0.0566 | 0.1112 | 0.0391 | 1.66 |
| 103 | 27.46 | 0.0321 | 0.0731 | 0.1394 | 0.0515 | 1.28 |
| 104 | 27.54 | 0.0204 | 0.0520 | 0.1011 | 0.0258 | 2.05 |
| 105 | 27.72 | 0.0128 | 0.0318 | 0.0613 | 0.0151 | 3.40 |
| 106 | 28.02 | 0.0257 | 0.0624 | 0.1198 | 0.0173 | 2.00 |
| 107 | 28.14 | 0.0320 | 0.0642 | 0.1185 | 0.0391 | 1.54 |
| 108 | 28.57 | 0.0310 | 0.0630 | 0.1163 | 0.0212 | 1.89 |

Over the whole mesh at 300 K, with the branches numbered by frequency and the means weighted by heat capacity:

| Branch | Mean THz | Heat capacity (kJ/(m³ K)) | Mean speed (km/s) | Mean width (THz) | Particle conductivity (mW/(m K)) |
| --- | --- | --- | --- | --- | --- |
| 1 | 0.65 | 22.5 | 1.062 | 0.2345 | 16.1 |
| 2 | 0.84 | 22.4 | 1.079 | 0.2236 | 23.5 |
| 3 | 1.02 | 22.4 | 1.011 | 0.2290 | 11.9 |
| 4 | 1.17 | 22.6 | 0.875 | 0.2440 | 6.6 |
| 5 | 1.29 | 22.6 | 0.745 | 0.3119 | 3.4 |
| 6 | 1.40 | 22.5 | 0.842 | 0.3201 | 5.4 |
| 7 | 1.49 | 22.5 | 0.678 | 0.3353 | 2.6 |
| 8 | 1.60 | 22.5 | 0.669 | 0.3256 | 2.5 |
| 9 | 1.71 | 22.5 | 0.615 | 0.3545 | 1.7 |
| 10 | 1.81 | 22.5 | 0.538 | 0.3817 | 1.3 |
| 11 | 1.91 | 22.5 | 0.581 | 0.3896 | 1.4 |
| 12 | 2.01 | 22.4 | 0.563 | 0.4374 | 1.1 |
| 13 | 2.10 | 22.4 | 0.514 | 0.4754 | 0.9 |
| 14 | 2.20 | 22.4 | 0.490 | 0.5279 | 0.9 |
| 15 | 2.30 | 22.4 | 0.591 | 0.5287 | 1.0 |
| 16 | 2.39 | 22.4 | 0.503 | 0.5953 | 0.8 |
| 17 | 2.50 | 22.3 | 0.580 | 0.5201 | 1.1 |
| 18 | 2.60 | 22.3 | 0.555 | 0.5448 | 0.9 |
| 19 | 2.71 | 22.3 | 0.496 | 0.6043 | 0.7 |
| 20 | 2.79 | 22.3 | 0.486 | 0.5976 | 0.7 |
| 21 | 2.88 | 22.2 | 0.481 | 0.5798 | 0.7 |
| 22 | 2.97 | 22.2 | 0.471 | 0.5757 | 0.6 |
| 23 | 3.06 | 22.2 | 0.524 | 0.4934 | 0.8 |
| 24 | 3.15 | 22.2 | 0.438 | 0.5359 | 0.6 |
| 25 | 3.26 | 22.1 | 0.467 | 0.5104 | 0.7 |
| 26 | 3.37 | 22.1 | 0.467 | 0.5073 | 0.7 |
| 27 | 3.48 | 22.1 | 0.429 | 0.4949 | 0.6 |
| 28 | 3.56 | 22.0 | 0.472 | 0.5001 | 0.7 |
| 29 | 3.70 | 22.0 | 0.502 | 0.4843 | 0.8 |
| 30 | 3.79 | 22.0 | 0.429 | 0.4732 | 0.6 |
| 31 | 3.87 | 21.9 | 0.402 | 0.4075 | 0.6 |
| 32 | 3.95 | 21.9 | 0.433 | 0.5100 | 0.6 |
| 33 | 4.05 | 21.9 | 0.519 | 0.4593 | 1.0 |
| 34 | 4.15 | 21.8 | 0.595 | 0.4148 | 1.2 |
| 35 | 4.26 | 21.8 | 0.531 | 0.4104 | 1.0 |
| 36 | 4.39 | 21.7 | 0.634 | 0.4064 | 2.0 |
| 37 | 4.48 | 21.7 | 0.594 | 0.3948 | 1.9 |
| 38 | 4.57 | 21.7 | 0.418 | 0.4140 | 0.7 |
| 39 | 4.70 | 21.6 | 0.571 | 0.4082 | 1.1 |
| 40 | 4.78 | 21.6 | 0.450 | 0.3863 | 0.8 |
| 41 | 4.88 | 21.5 | 0.399 | 0.3599 | 0.7 |
| 42 | 4.95 | 21.5 | 0.398 | 0.3751 | 0.6 |
| 43 | 5.03 | 21.5 | 0.369 | 0.3895 | 0.5 |
| 44 | 5.11 | 21.4 | 0.377 | 0.3762 | 0.6 |
| 45 | 5.17 | 21.4 | 0.363 | 0.3213 | 0.6 |
| 46 | 5.27 | 21.3 | 0.462 | 0.3441 | 1.1 |
| 47 | 5.37 | 21.3 | 0.422 | 0.3080 | 2.2 |
| 48 | 5.45 | 21.3 | 0.431 | 0.3005 | 1.2 |
| 49 | 5.55 | 21.2 | 0.341 | 0.3360 | 0.5 |
| 50 | 5.63 | 21.2 | 0.376 | 0.3661 | 0.5 |
| 51 | 5.74 | 21.1 | 0.380 | 0.3664 | 0.5 |
| 52 | 5.86 | 21.0 | 0.428 | 0.4369 | 0.5 |
| 53 | 6.06 | 20.9 | 0.394 | 0.4758 | 0.4 |
| 54 | 6.31 | 20.8 | 0.441 | 0.3233 | 1.1 |
| 55 | 6.86 | 20.5 | 0.218 | 0.2113 | 0.4 |
| 56 | 7.30 | 20.2 | 0.663 | 0.2342 | 3.3 |
| 57 | 7.58 | 20.1 | 0.282 | 0.2759 | 0.4 |
| 58 | 7.73 | 20.0 | 0.265 | 0.2902 | 0.4 |
| 59 | 8.03 | 19.8 | 0.553 | 0.2481 | 1.7 |
| 60 | 9.08 | 19.0 | 1.197 | 0.1247 | 15.9 |
| 61 | 10.11 | 18.3 | 0.131 | 0.3366 | 0.1 |
| 62 | 10.15 | 18.3 | 0.162 | 0.3484 | 0.1 |
| 63 | 10.30 | 18.1 | 0.113 | 0.2783 | 0.1 |
| 64 | 10.33 | 18.1 | 0.120 | 0.2674 | 0.1 |
| 65 | 10.97 | 17.6 | 0.186 | 0.1804 | 0.2 |
| 66 | 10.99 | 17.6 | 0.179 | 0.1785 | 0.2 |
| 67 | 11.46 | 17.2 | 0.146 | 0.1422 | 0.2 |
| 68 | 11.54 | 17.2 | 0.237 | 0.1342 | 0.5 |
| 69 | 11.60 | 17.1 | 0.169 | 0.1502 | 0.2 |
| 70 | 11.65 | 17.1 | 0.113 | 0.1661 | 0.1 |
| 71 | 11.68 | 17.1 | 0.121 | 0.1613 | 0.1 |
| 72 | 11.72 | 17.0 | 0.125 | 0.1485 | 0.1 |
| 73 | 11.78 | 17.0 | 0.142 | 0.1800 | 0.2 |
| 74 | 11.82 | 16.9 | 0.134 | 0.1398 | 0.2 |
| 75 | 11.86 | 16.9 | 0.082 | 0.1294 | 0.1 |
| 76 | 11.92 | 16.9 | 0.121 | 0.1282 | 0.1 |
| 77 | 12.08 | 16.7 | 0.154 | 0.1048 | 0.2 |
| 78 | 12.23 | 16.6 | 0.048 | 0.3336 | 0.0 |
| 79 | 12.72 | 16.2 | 0.085 | 0.3184 | 0.0 |
| 80 | 13.26 | 15.8 | 0.082 | 0.3652 | 0.0 |
| 81 | 13.69 | 15.4 | 0.256 | 0.2758 | 0.3 |
| 82 | 13.77 | 15.3 | 0.206 | 0.1753 | 0.2 |
| 83 | 13.96 | 15.2 | 0.340 | 0.2577 | 0.5 |
| 84 | 14.06 | 15.1 | 0.346 | 0.2835 | 0.8 |
| 85 | 14.26 | 14.9 | 0.566 | 0.3051 | 1.1 |
| 86 | 14.46 | 14.8 | 0.614 | 0.3070 | 1.3 |
| 87 | 14.78 | 14.5 | 0.681 | 0.2246 | 3.1 |
| 88 | 15.24 | 14.1 | 0.568 | 0.3232 | 2.0 |
| 89 | 15.60 | 13.8 | 0.477 | 0.3052 | 1.0 |
| 90 | 16.61 | 13.0 | 1.235 | 0.1970 | 7.2 |
| 91 | 17.57 | 12.2 | 0.134 | 0.4356 | 0.0 |
| 92 | 17.79 | 12.0 | 0.265 | 0.2688 | 0.2 |
| 93 | 24.78 | 7.0 | 0.292 | 0.0867 | 0.5 |
| 94 | 24.95 | 6.9 | 0.221 | 0.1038 | 0.3 |
| 95 | 25.88 | 6.4 | 0.133 | 0.2202 | 0.0 |
| 96 | 25.93 | 6.3 | 0.150 | 0.1967 | 0.1 |
| 97 | 26.08 | 6.3 | 0.132 | 0.1209 | 0.1 |
| 98 | 26.19 | 6.2 | 0.291 | 0.1126 | 0.5 |
| 99 | 26.51 | 6.0 | 0.423 | 0.1304 | 0.7 |
| 100 | 26.71 | 5.9 | 0.519 | 0.1378 | 0.8 |
| 101 | 27.22 | 5.7 | 0.343 | 0.0957 | 0.4 |
| 102 | 27.41 | 5.6 | 0.451 | 0.1069 | 0.9 |
| 103 | 27.55 | 5.5 | 0.418 | 0.1144 | 0.8 |
| 104 | 27.72 | 5.4 | 0.510 | 0.0806 | 1.4 |
| 105 | 27.92 | 5.3 | 0.493 | 0.0824 | 1.2 |
| 106 | 28.10 | 5.2 | 0.392 | 0.1006 | 0.6 |
| 107 | 28.28 | 5.1 | 0.593 | 0.0941 | 1.7 |
| 108 | 28.64 | 5.0 | 0.527 | 0.0870 | 1.1 |

The heat capacity comes to 1.91 MJ/(m³ K), and the last column to 0.167 W/(m K). The mean mode moves at 0.45 km/s and has a width of 0.34 THz, against a mean spacing between branches of 28.81/108 = 0.27 THz. Weighted by the particle conductivity, the median speed is 1.32 km/s, the median lifetime 0.97 ps and the median mean free path 1.3 nm.

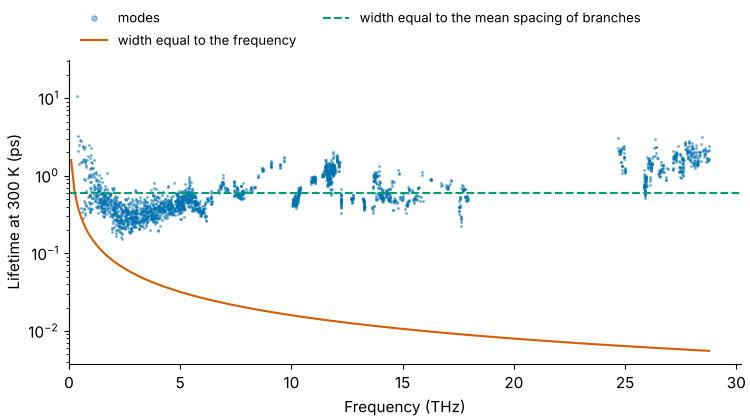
The lifetimes at 300 K of 2,500 modes of S2, picked at random from the mesh's distinct wave vectors. Modes below the dashed line overlap their neighbours, as do some above it where branches crowd. Below the solid line a mode would hardly oscillate, and none of those drawn lies there.

#### The conductivity

Conductivities are in W/(m K). x, y and z are the Cartesian axes in which the conventional cell's unit vectors are a = (1.000, 0.000, 0.000), b = (0.054, 0.999, 0.000), c = (0.084, 0.177, 0.981).

| T (K) | xx | yy | zz | yz | xz | xy | Mean as particles | Mean between branches | Mean in total | Width ÷ frequency, capped at 100%, mean by heat capacity |
| --- | --- | --- | --- | --- | --- | --- | --- | --- | --- | --- |
| 50 | 1.022 | 0.566 | 0.691 | −0.009 | 0.089 | 0.003 | 0.642 | 0.118 | 0.760 | 2.8% |
| 100 | 0.781 | 0.396 | 0.566 | 0.020 | 0.033 | −0.013 | 0.349 | 0.232 | 0.581 | 4.7% |
| 150 | 0.747 | 0.364 | 0.539 | 0.027 | 0.016 | −0.016 | 0.262 | 0.288 | 0.550 | 6.2% |
| 200 | 0.729 | 0.358 | 0.531 | 0.030 | 0.007 | −0.016 | 0.216 | 0.323 | 0.539 | 7.5% |
| 300 | 0.701 | 0.367 | 0.535 | 0.033 | −0.004 | −0.016 | 0.167 | 0.368 | 0.534 | 10.0% |
| 400 | 0.677 | 0.383 | 0.544 | 0.033 | −0.011 | −0.015 | 0.138 | 0.397 | 0.535 | 12.4% |
| 500 | 0.657 | 0.398 | 0.551 | 0.033 | −0.016 | −0.013 | 0.118 | 0.417 | 0.536 | 14.9% |
| 600 | 0.642 | 0.412 | 0.557 | 0.032 | −0.019 | −0.012 | 0.103 | 0.434 | 0.537 | 17.4% |
| 750 | 0.624 | 0.430 | 0.563 | 0.030 | −0.022 | −0.009 | 0.086 | 0.453 | 0.539 | 21.2% |
| 900 | 0.613 | 0.446 | 0.568 | 0.029 | −0.024 | −0.007 | 0.074 | 0.469 | 0.543 | 24.9% |

At 300 K the principal values are 0.361, 0.541 and 0.702, and the terms between branches give 69% of the mean. From 300 to 600 K the mean goes as T to the power 0.01, where particles with a classical heat capacity would give −1. The value at 50 K hangs on few modes, and is the least sure.

With the heat capacity C, the mean conductivity gives the diffusivity κ/C, which sets how fast a change of temperature spreads, and the effusivity √(κC), which sets how much heat a surface takes up.

| T (K) | κ (W/(m K)) | C (MJ/(m³ K)) | Diffusivity (mm²/s) | Effusivity (W √s/(m² K)) |
| --- | --- | --- | --- | --- |
| 100 | 0.581 | 1.07 | 0.545 | 790 |
| 300 | 0.534 | 1.91 | 0.280 | 1010 |
| 600 | 0.537 | 2.26 | 0.238 | 1100 |

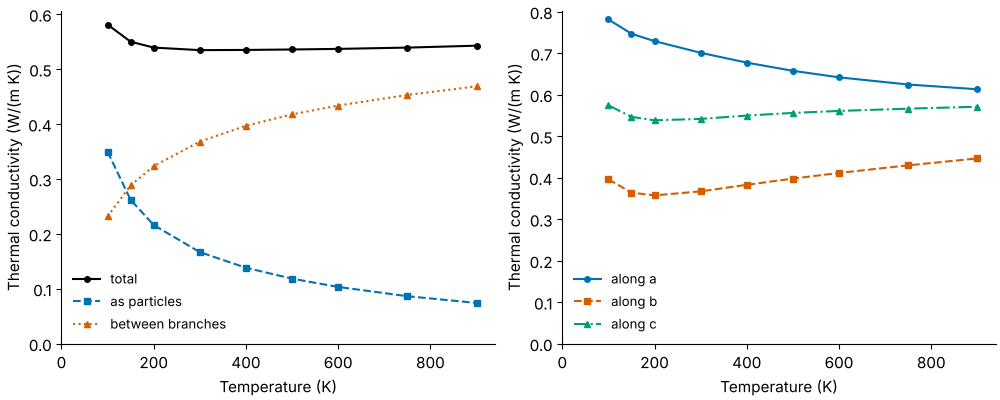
The lattice's thermal conductivity of S2, from the first run (on a mesh, with Lorentzian lines), as the mean over directions with its two parts (left), and in total along the conventional cell's axes (right).

#### Which phonons carry it

| Frequency (THz) | Particle conductivity at 300 K (mW/(m K)) |
| --- | --- |
| 0.00 to 1.44 | 67.5 |
| 1.44 to 2.88 | 17.0 |
| 2.88 to 4.32 | 10.9 |
| 4.32 to 5.75 | 15.3 |
| 5.75 to 7.19 | 3.9 |
| 7.19 to 8.63 | 4.4 |
| 8.63 to 10.07 | 15.8 |
| 10.07 to 11.51 | 1.0 |
| 11.51 to 12.95 | 1.7 |
| 12.95 to 14.39 | 3.3 |
| 14.39 to 15.82 | 6.8 |
| 15.82 to 17.26 | 7.4 |
| 17.26 to 18.70 | 0.2 |
| 18.70 to 20.14 | 0.0 |
| 20.14 to 21.58 | 0.0 |
| 21.58 to 23.02 | 0.0 |
| 23.02 to 24.46 | 0.0 |
| 24.46 to 25.90 | 0.9 |
| 25.90 to 27.33 | 2.9 |
| 27.33 to 28.77 | 7.5 |

| Mean free path up to (nm) | Share of the particle conductivity |
| --- | --- |
| 0.12 | 1.8% |
| 0.24 | 11.2% |
| 0.48 | 27.6% |
| 0.96 | 44.0% |
| 1.9 | 64.7% |
| 3.9 | 81.5% |
| 7.7 | 92.6% |
| 15 | 97.4% |

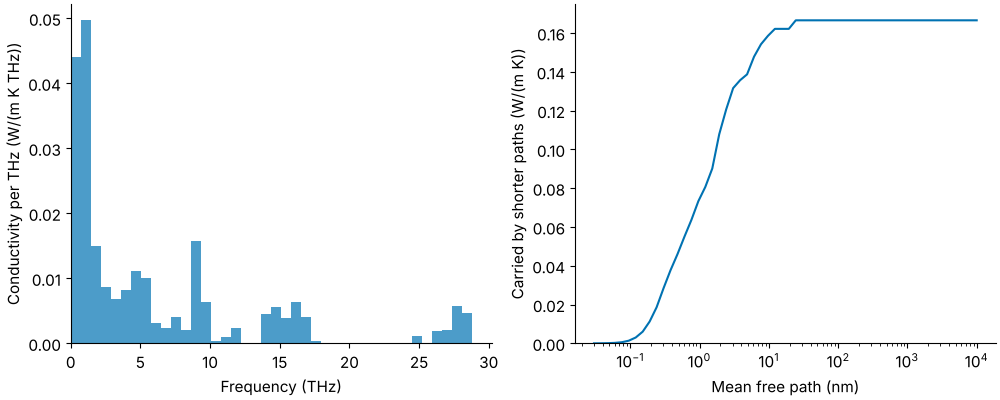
Which phonons of S2 carry the particle part of the conductivity at 300 K, by frequency (left) and accumulated over mean free path (right). Half of it comes from under 2.7 THz, and half from paths shorter than 1.3 nm.

Walls a distance L apart add a rate of about v/L to each mode. This is the mean conductivity with them, taking the terms between branches as unchanged, beside that of an isotopically pure crystal.

| T (K) | Large crystal | L = 10 nm | L = 30 nm | L = 100 nm | L = 1,000 nm | No isotopes |
| --- | --- | --- | --- | --- | --- | --- |
| 100 | 0.581 | 0.456 | 0.512 | 0.552 | 0.577 | 0.585 |
| 300 | 0.534 | 0.508 | 0.523 | 0.530 | 0.534 | 0.541 |
| 600 | 0.537 | 0.527 | 0.533 | 0.536 | 0.537 | 0.542 |

#### Convergence

At 300 K, as means over directions in W/(m K):

| Run | Wave vectors | Range of the constants (Å) | As particles | Between branches | Total |
| --- | --- | --- | --- | --- | --- |
| Main | 144 | 5.71 | 0.167 | 0.368 | 0.534 |
| Coarser mesh | 48 | 5.71 | 0.129 | 0.377 | 0.507 |
| Coarser mesh and shorter range | 48 | 4.68 | 0.125 | 0.378 | 0.503 |

The bar below also uses the test against r²SCAN+rVV10 that was made for the thermal expansion, in which the potential's harmonic forces were 1.00 times DFT's, and its anharmonic ones 1.00 times.

The runs' differences give an error bar on the mean at 300 K. Where the finer mesh gives more, what a mesh misses is taken to go as its spacing. The particle part goes as the harmonic constants to the power 3.5, over the square of the cubic ones, and the coherence roughly as the root of the harmonic ones. Scaling each set to match DFT's forces gives the last two rows.

| Source | Arithmetic | Change (W/(m K)) |
| --- | --- | --- |
| Mesh, carried on to an endless one | (0.534 − 0.507)/(∛(144/48) − 1) | 0.061 |
| Range of the constants | 0.503 − 0.507 | −0.004 |
| The potential against DFT, in the particle part | 0.167 × (1.00²/1.00^3.5 − 1) | 0.000 |
| The potential against DFT, in the coherence | 0.368 × (1/√1.00 − 1) | 0.000 |

The root of the sum of their squares is 0.061 W/(m K).

A finite mesh misses the longest sound waves, and relaxation times treat collisions that keep the crystal momentum as if they resisted the flow. Both tend to make the value too low, and leaving out four-phonon scattering and defects makes it too high.

### The polymorph's values

At 300 K the mean is 0.53 ± 0.06 W/(m K). That bar is the mean's alone, and covers the mesh and the range of the third-order constants, and the potential's difference from DFT. It doesn't cover the harmonic supercell's size, four-phonon scattering, the shift of frequencies with temperature or defects, which may matter more.

At 300 K S2 conducts 0.701, 0.367 and 0.541 W/(m K) along its conventional axes a, b and c. Half of its particle part comes from mean free paths under 1.3 nm, and grains of 30 nm would bring the mean down to 0.523 W/(m K).

In S2 the modes' widths at 300 K average 10% of their frequencies, counting none as over 100%, and modes wider than their frequency hold 0.0% of the heat capacity. The theory takes the widths to be small, so the value is far rougher than its bar. In S2 52% of the rms force at 600 K isn't harmonic, so its values at that temperature and above are rough. For K in S2 52% of the rms force isn't harmonic at 300 K, so that element's motion is rough from there. No separate long-range electric term is added to the phonons, so the splitting of longitudinal from transverse optical modes is missing at Γ and rough near it. The values are for a perfect crystal, and assume that the phase survives at each temperature.

The terms between branches here have Lorentzian lines, which overstate the pairs of modes that lie far apart in frequency. A rough test took the modes as damped oscillators instead, with 16 wave vectors, a small supercell and the widths found before. At 300 K it lowers the mean conductivity of S2 by 12%, or 17% in the worst direction. So the values with Lorentzians are probably too high by about that much, which their bars don't cover.

Further known sources of error: the Lorentzian lines, which overstate the terms between branches.

## Inelastic neutron scattering of polymorph S2

The phonons here are calculated in the learned interatomic potential that was used for the structure search.

A neutron that creates a phonon loses that phonon's energy, so the scattering at each momentum transfer Q maps the spectrum. For one mode of angular frequency ω and eigenvector e, the strength is |Σ b·exp(−Q·U·Q/2)·(Q·e)/√m|²·(n + 1)·ħ/(2ω). Σ runs over the primitive cell's N atoms, b is the natural element's coherent scattering length in pymatgen's table, U the atom's mean square displacement, m its mass and n the mode's occupation. The dynamical matrix is taken at Q with the atoms' positions in its phases, so e already holds the phase factor through which the atoms interfere. S(Q, E) is the sum of the strengths in an energy bin, averaged over the directions of Q, and divided by N and by the bin's width. Modes under 0.1 THz are left out.

### Polymorph S2

The phonons are the learned potential's, from a supercell of 2592 atoms. In each of 40 shells of Q, 0.25 1/Å thick, 100 vectors were drawn at random. The table gives S(Q, E) in thousandths of fm² per meV and atom, averaged over ranges of Q in 1/Å. Empty rows are skipped. Below the optical modes the scattering comes from few of the vectors, and is the least sure. Warming fills the low modes, but its thermal factor also weakens every one-phonon line, so the warm spectrum can lie under the cold one at high energies.

| Energy (meV) | 20 K, Q 0 to 2 | 20 K, Q 2 to 4 | 20 K, Q 4 to 6 | 20 K, Q 6 to 8 | 20 K, Q 8 to 10 | 300 K, Q 2 to 10 |
| --- | --- | --- | --- | --- | --- | --- |
| 0.0 to 2.6 | 1.4 | 21.2 | 47.7 | 87.2 | 127.6 | 263.5 |
| 2.6 to 5.2 | 4.8 | 58.7 | 158.3 | 244.1 | 346.4 | 456.8 |
| 5.2 to 7.7 | 4.7 | 48.6 | 134.4 | 207.1 | 306.7 | 251.6 |
| 7.7 to 10.3 | 3.6 | 35.7 | 95.6 | 160.1 | 208.2 | 136.4 |
| 10.3 to 12.9 | 3.5 | 32.0 | 84.7 | 137.2 | 194.0 | 99.0 |
| 12.9 to 15.5 | 2.5 | 23.9 | 60.6 | 99.8 | 142.5 | 66.2 |
| 15.5 to 18.1 | 2.7 | 22.9 | 59.0 | 98.4 | 132.9 | 58.9 |
| 18.1 to 20.6 | 2.8 | 22.2 | 56.0 | 93.7 | 127.5 | 51.5 |
| 20.6 to 23.2 | 2.8 | 22.7 | 56.9 | 94.2 | 130.8 | 48.0 |
| 23.2 to 25.8 | 1.6 | 10.1 | 24.2 | 43.8 | 64.2 | 21.0 |
| 25.8 to 28.4 | 0.3 | 2.7 | 7.1 | 11.1 | 15.1 | 5.4 |
| 28.4 to 31.0 | 0.4 | 3.7 | 10.3 | 16.9 | 24.0 | 7.8 |
| 31.0 to 33.6 | 0.9 | 7.7 | 19.6 | 35.0 | 49.1 | 15.4 |
| 33.6 to 36.1 | 0.2 | 1.3 | 2.7 | 6.3 | 7.2 | 2.5 |
| 36.1 to 38.7 | 0.1 | 0.6 | 1.2 | 3.1 | 4.1 | 1.3 |
| 38.7 to 41.3 | 0.0 | 0.3 | 0.8 | 1.6 | 2.7 | 0.8 |
| 41.3 to 43.9 | 2.4 | 12.5 | 30.0 | 49.3 | 70.9 | 15.8 |
| 43.9 to 46.5 | 0.9 | 5.1 | 12.4 | 21.3 | 28.1 | 4.6 |
| 46.5 to 49.0 | 3.4 | 19.6 | 51.5 | 84.3 | 122.1 | 30.2 |
| 49.0 to 51.6 | 1.7 | 8.4 | 22.4 | 38.9 | 55.4 | 14.8 |
| 51.6 to 54.2 | 0.3 | 2.6 | 7.0 | 10.6 | 16.0 | 5.0 |
| 54.2 to 56.8 | 0.6 | 4.1 | 11.6 | 19.3 | 29.4 | 8.5 |
| 56.8 to 59.4 | 1.6 | 8.6 | 22.5 | 38.4 | 55.9 | 15.2 |
| 59.4 to 61.9 | 0.5 | 3.5 | 9.4 | 15.8 | 24.0 | 7.0 |
| 61.9 to 64.5 | 0.5 | 3.5 | 8.4 | 17.7 | 24.4 | 7.0 |
| 64.5 to 67.1 | 0.2 | 1.2 | 2.6 | 4.5 | 8.2 | 2.2 |
| 67.1 to 69.7 | 0.1 | 0.8 | 1.9 | 3.5 | 4.6 | 1.5 |
| 69.7 to 72.3 | 0.1 | 0.7 | 1.6 | 3.3 | 5.1 | 1.5 |
| 72.3 to 74.8 | 0.9 | 3.3 | 10.1 | 17.0 | 25.5 | 7.7 |
| 100.7 to 103.2 | 0.4 | 1.7 | 3.9 | 7.4 | 12.2 | 2.9 |
| 103.2 to 105.8 | 0.1 | 0.7 | 1.5 | 3.0 | 3.9 | 1.1 |
| 105.8 to 108.4 | 1.1 | 4.3 | 10.3 | 18.9 | 26.1 | 5.8 |
| 108.4 to 111.0 | 0.3 | 2.2 | 4.8 | 9.4 | 13.3 | 2.9 |
| 111.0 to 113.6 | 0.2 | 2.2 | 4.5 | 8.6 | 11.0 | 2.6 |
| 113.6 to 116.1 | 0.4 | 3.6 | 7.5 | 14.3 | 17.3 | 4.4 |
| 116.1 to 118.7 | 0.2 | 2.4 | 4.8 | 9.9 | 12.0 | 3.0 |
| 118.7 to 121.3 | 0.0 | 0.3 | 0.4 | 1.1 | 0.9 | 0.3 |

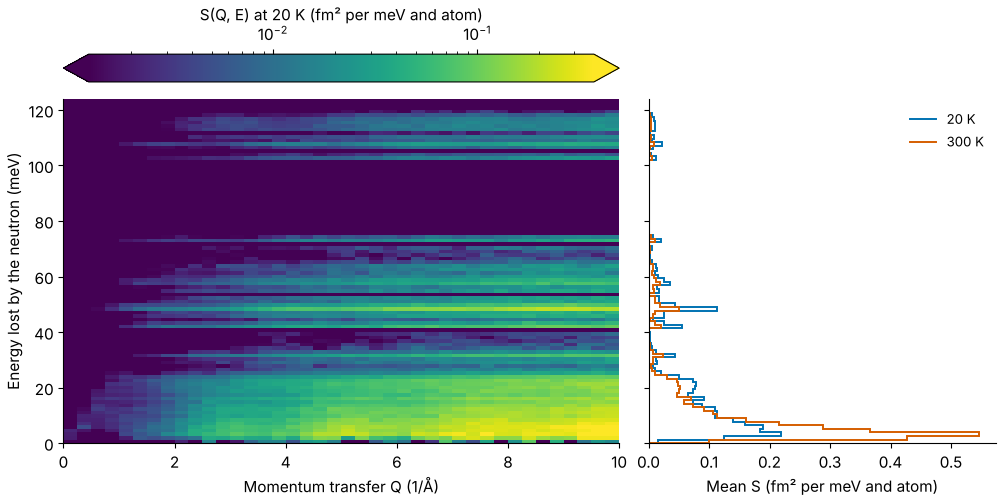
The coherent one-phonon scattering by a powder of S2 at 20 K (left, on a logarithmic scale), and its mean over Q from 2 to 10 1/Å at two temperatures (right). The speckle comes from sampling 100 vectors in each shell of Q.

These are the peaks of the mean spectrum at 20 K. A peak is a bin, 1.29 meV wide, that stands over three combined standard errors above the dip between it and any higher one. The search starts after the first bin that lies wholly above 0.1 THz, and at most the ten highest are listed.

| Energy (meV) | THz | S (fm² per meV and atom) | Standard error of S over ten batches of directions |
| --- | --- | --- | --- |
| 3.2 | 0.78 | 0.2191 | ±0.0042 |
| 16.1 | 3.90 | 0.0912 | ±0.0017 |
| 21.3 | 5.15 | 0.0781 | ±0.0011 |
| 31.6 | 7.65 | 0.0430 | ±0.0009 |
| 41.9 | 10.14 | 0.0561 | ±0.0010 |
| 48.4 | 11.70 | 0.1136 | ±0.0010 |
| 54.8 | 13.26 | 0.0179 | ±0.0005 |
| 57.4 | 13.89 | 0.0363 | ±0.0007 |
| 72.9 | 17.63 | 0.0205 | ±0.0009 |
| 107.8 | 26.06 | 0.0223 | ±0.0003 |

### Limits

As a test, six supercells were drawn from the harmonic phonons' own distribution of displacements, with zero-point motion. This is the rms force that the harmonic constants miss in them, as a share of the whole, at the first of 100, 300 and 600 K where it passes 40%. The test's supercell is smaller than the phonons', and has harmonic constants of its own. A large share need not shift an element's mean frequency much.

| T (K) | All atoms of S2 | O | K | Cr | Pd |
| --- | --- | --- | --- | --- | --- |
| 300 | 39% | 47% | 52% | 28% | 23% |
| 600 | 52% | 60% | 73% | 37% | 28% |

The bars cover the sampling alone. Incoherent scattering, absorption, scattering by several phonons and the modes' widths are left out, as is which Q and E an instrument can reach. In S2 52% of the rms force at 600 K isn't harmonic, so its values at that temperature and above are rough. For K in S2 52% of the rms force isn't harmonic at 300 K, so that element's motion is rough from there. No separate long-range electric term is added to the phonons, so the splitting of longitudinal from transverse optical modes is missing at Γ and rough near it.

## Powder patterns and thermal motion of polymorph S2

DFT here is VASP in r²SCAN+rVV10.

The phonons here are calculated in the learned interatomic potential that was used for the structure search.

A powder pattern is how a laboratory would recognise the phase. The lines' places follow from the cell by Bragg's law, λ = 2d sin θ, and their strengths from the structure factor F = Σ f·exp(−2π² g·U·g)·exp(2πi g·r), summed over the atoms. Here g is the reciprocal vector of length 1/d, r an atom's place, U its tensor of mean square displacements, and f its scattering strength. For X-rays f starts at the atomic number and falls with sin θ/λ, and for neutrons it's a fixed length, which doesn't grow with the atomic number. Both come from standard tables for neutral, natural atoms. The wavelength is set to λ = 1.5406 Å (copper Kα₁) throughout.

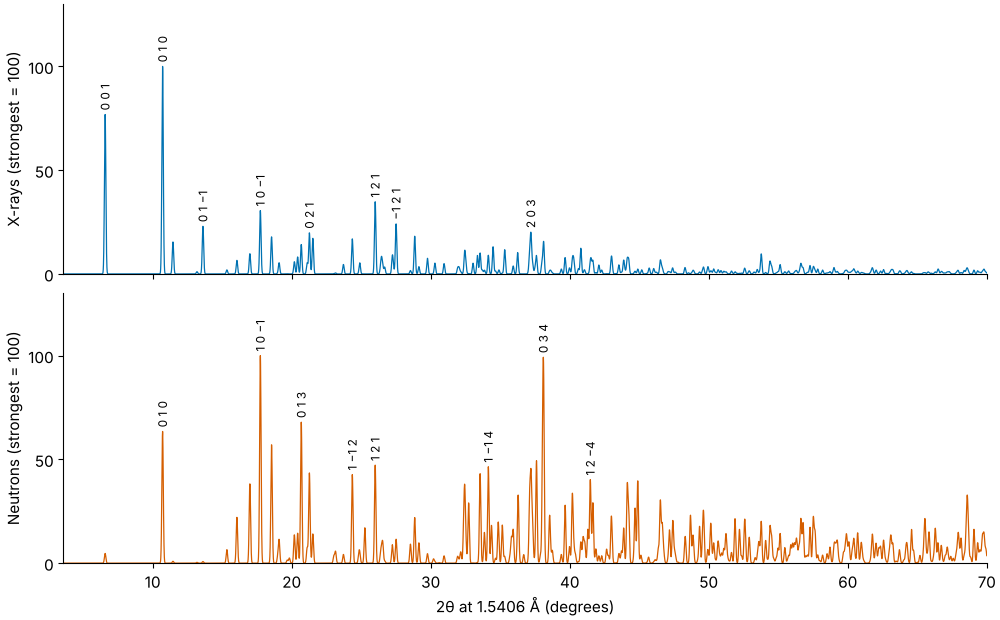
The calculated powder pattern of S2, for X-rays (top) and neutrons (bottom). Lines are given a full width of 0.12°, and some strong peaks are labelled, in the conventional cell of S2, by the reflection that adds the most at their top.

### Polymorph S2

DFT's static cell, in P-1, has a = 5.520, b = 8.312 and c = 13.409 Å, with α = 79.5°, β = 85.4° and γ = 86.9°. The thermal strain comes from the learned potential's phonons in twelve strained cells. To first order it is the elastic compliance times Σ E·γ/V, where E is a mode's energy with its zero-point part, γ its Grüneisen tensor and V the volume. At 300 K that gives 0.21%, 1.24% and 2.19% along a, b and c. The cell then has a = 5.532, b = 8.416 and c = 13.703 Å, with α = 78.8°, β = 86.0° and γ = 87.1°, which is 3.5% larger in volume. The fractional coordinates are left as DFT's.

#### Thermal motion

An atom of mass m has U = Σ E·e·e*/(m·ω²), averaged over the mesh's wave vectors and summed over the branches, where E is a mode's energy with its zero-point part and e the atom's part of its eigenvector. These come from the learned potential's harmonic phonons, on a mesh of 12×8×4. A finite mesh misses a little of the longest waves' motion. At 300 K the distinct sites have the following, in Å², with B = 8π²U for the mean.

| Element and Wyckoff letter | x | y | z | Least U | Middle | Greatest | Mean U | B |
| --- | --- | --- | --- | --- | --- | --- | --- | --- |
| O i | 0.9258 | 0.0025 | 0.6764 | 0.0155 | 0.0275 | 0.0388 | 0.0273 | 2.15 |
| O i | 0.1313 | 0.7236 | 0.2483 | 0.0132 | 0.0210 | 0.0768 | 0.0370 | 2.92 |
| O i | 0.4931 | 0.0731 | 0.7736 | 0.0206 | 0.0389 | 0.0835 | 0.0477 | 3.76 |
| O i | 0.1064 | 0.0106 | 0.1223 | 0.0158 | 0.0261 | 0.0635 | 0.0351 | 2.77 |
| O i | 0.0930 | 0.3806 | 0.3053 | 0.0157 | 0.0167 | 0.0301 | 0.0209 | 1.65 |
| O i | 0.5725 | 0.3587 | 0.3390 | 0.0137 | 0.0280 | 0.0325 | 0.0247 | 1.95 |
| O i | 0.7304 | 0.4649 | 0.5561 | 0.0188 | 0.0278 | 0.0293 | 0.0253 | 2.00 |
| O i | 0.7401 | 0.7914 | 0.5187 | 0.0156 | 0.0275 | 0.0289 | 0.0240 | 1.89 |
| O i | 0.7563 | 0.6373 | 0.9105 | 0.0137 | 0.0163 | 0.0204 | 0.0168 | 1.33 |
| O i | 0.2333 | 0.6664 | 0.0320 | 0.0136 | 0.0168 | 0.0194 | 0.0166 | 1.31 |
| K i | 0.2180 | 0.8552 | 0.5169 | 0.0172 | 0.0384 | 0.0650 | 0.0402 | 3.17 |
| K i | 0.7363 | 0.6445 | 0.3577 | 0.0179 | 0.0281 | 0.0589 | 0.0350 | 2.76 |
| K i | 0.7635 | 0.8331 | 0.0600 | 0.0190 | 0.0276 | 0.0531 | 0.0332 | 2.62 |
| K i | 0.2286 | 0.7795 | 0.8113 | 0.0199 | 0.0222 | 0.0506 | 0.0309 | 2.44 |
| Cr i | 0.2096 | 0.9192 | 0.2299 | 0.0146 | 0.0153 | 0.0208 | 0.0169 | 1.33 |
| Cr i | 0.7018 | 0.6284 | 0.6078 | 0.0131 | 0.0147 | 0.0189 | 0.0156 | 1.23 |
| Pd e | 0.5000 | 0.5000 | 0.0000 | 0.0109 | 0.0128 | 0.0165 | 0.0134 | 1.06 |
| Pd c | 0.0000 | 0.5000 | 0.0000 | 0.0114 | 0.0136 | 0.0175 | 0.0141 | 1.12 |
| Pd i | 0.1894 | 0.5371 | 0.1748 | 0.0123 | 0.0144 | 0.0164 | 0.0144 | 1.14 |

| T (K) | Mean U of O | Mean U of K | Mean U of Cr | Mean U of Pd |
| --- | --- | --- | --- | --- |
| 0 | 0.0049 | 0.0049 | 0.0022 | 0.0015 |
| 100 | 0.0107 | 0.0125 | 0.0059 | 0.0050 |
| 200 | 0.0189 | 0.0235 | 0.0110 | 0.0095 |
| 300 | 0.0275 | 0.0348 | 0.0162 | 0.0141 |
| 400 | 0.0363 | 0.0462 | 0.0215 | 0.0187 |
| 600 | 0.0539 | 0.0691 | 0.0321 | 0.0280 |
| 900 | 0.0806 | 0.1036 | 0.0480 | 0.0419 |

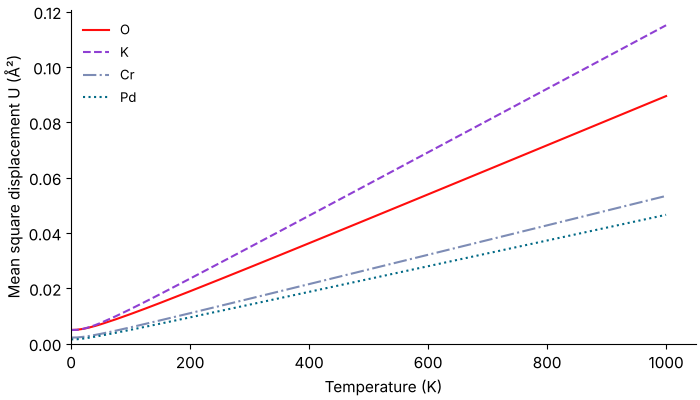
The harmonic mean square displacement along one direction in S2, averaged over directions and over each element's atoms. What remains at 0 K is zero-point motion.

#### The strongest X-ray line, worked through

For 0 1 0, d = 8.2511 Å, so 2θ = 10.71° and sin θ/λ = 0.0606 per Å. Each element's sum is over its atoms in the calculated cell of 36, and holds their phases and thermal factors.

| Element | f (electrons) | Sum, real part | Imaginary part |
| --- | --- | --- | --- |
| O | 7.71 | −1.031 | 0.000 |
| K | 17.91 | 1.353 | 0.000 |
| Cr | 23.06 | 0.364 | 0.000 |
| Pd | 44.89 | −3.931 | 0.000 |

Adding f times each sum gives |F| = 151.8 electrons. The line's strength is |F|² times the number of equivalent reflections, 2, times the Lorentz and polarisation factor (1 + cos²2θ)/(sin²θ·cos θ) = 226.5. Neutrons have the same form without the factor 1 + cos²2θ.

#### Lines

From 2θ = 3.1° to 70°, 368 distinct reflections reach 1% of the strongest for X-rays or for neutrons. These are the 150 strongest. Reflections that overlap are listed apart.

| h k l | d (Å) | 2θ (°) | Equivalents | X-ray F (electrons) | X-ray strength (strongest = 100) | Neutron F (fm) | Neutron strength (strongest = 100) |
| --- | --- | --- | --- | --- | --- | --- | --- |
| 0 0 1 | 13.4189 | 6.58 | 2 | 81.5 | 76.8 | 3.8 | 4.7 |
| 0 1 0 | 8.2511 | 10.71 | 2 | 151.8 | 100.0 | 22.9 | 63.5 |
| 0 1 1 | 7.7154 | 11.46 | 2 | 63.7 | 15.4 | 2.9 | 0.9 |
| 0 1 −1 | 6.4977 | 13.62 | 2 | 92.7 | 23.0 | 3.2 | 0.8 |
| 0 1 2 | 5.7719 | 15.34 | 2 | 30.4 | 1.9 | 10.5 | 6.5 |
| 1 0 0 | 5.5144 | 16.06 | 2 | 58.6 | 6.5 | 20.2 | 22.1 |
| 1 0 1 | 5.2140 | 16.99 | 2 | 75.8 | 9.8 | 28.1 | 38.2 |
| 1 0 −1 | 4.9942 | 17.75 | 2 | 140.1 | 30.5 | 47.4 | 100.0 |
| 0 1 −2 | 4.7788 | 18.55 | 2 | 112.2 | 17.9 | 37.4 | 57.1 |
| 1 1 1 | 4.6441 | 19.10 | 2 | 63.3 | 5.4 | 16.8 | 10.9 |
| 1 0 2 | 4.3942 | 20.19 | 2 | 70.3 | 5.9 | 19.8 | 13.6 |
| −1 1 1 | 4.3436 | 20.43 | 2 | 83.9 | 8.2 | 20.6 | 14.4 |
| 0 1 3 | 4.2898 | 20.69 | 2 | 111.8 | 14.2 | 45.3 | 67.9 |
| 0 2 1 | 4.1731 | 21.27 | 2 | 135.8 | 19.7 | 37.2 | 43.3 |
| 0 2 0 | 4.1255 | 21.52 | 2 | 128.2 | 17.2 | 21.4 | 14.1 |
| −1 1 2 | 3.8383 | 23.15 | 2 | 23.4 | 0.5 | 14.4 | 5.5 |
| 1 −1 2 | 3.6508 | 24.36 | 2 | 135.6 | 14.8 | 40.4 | 39.3 |
| 1 1 3 | 3.5224 | 25.26 | 2 | 10.2 | 0.1 | 27.6 | 17.1 |
| 1 2 1 | 3.4235 | 26.01 | 2 | 222.5 | 34.8 | 47.1 | 47.2 |
| 1 2 0 | 3.3651 | 26.47 | 2 | 97.7 | 6.5 | 15.9 | 5.2 |
| 0 0 4 | 3.3547 | 26.55 | 2 | 68.8 | 3.2 | 21.1 | 9.1 |
| 1 2 2 | 3.2713 | 27.24 | 2 | 108.8 | 7.5 | 21.3 | 8.9 |
| −1 2 1 | 3.2395 | 27.51 | 2 | 194.3 | 23.5 | 24.4 | 11.3 |
| 1 2 −1 | 3.1249 | 28.54 | 2 | 53.1 | 1.6 | 22.7 | 9.2 |
| 1 −1 3 | 3.0922 | 28.85 | 2 | 179.5 | 18.2 | 35.5 | 22.0 |
| −1 2 2 | 3.0611 | 29.15 | 2 | 80.0 | 3.5 | 23.9 | 9.8 |
| 1 1 −3 | 2.9990 | 29.77 | 2 | 119.5 | 7.5 | 16.7 | 4.6 |
| −1 1 4 | 2.7635 | 32.37 | 2 | 28.3 | 0.4 | 31.4 | 13.9 |
| 2 0 0 | 2.7572 | 32.45 | 2 | 152.8 | 10.2 | 47.2 | 31.1 |
| 0 3 0 | 2.7504 | 32.53 | 2 | 92.4 | 3.7 | 24.4 | 8.3 |
| 0 3 2 | 2.7343 | 32.73 | 2 | 19.5 | 0.2 | 24.8 | 8.5 |
| 2 0 1 | 2.7340 | 32.73 | 2 | 13.2 | 0.1 | 38.7 | 20.6 |
| 0 0 5 | 2.6838 | 33.36 | 2 | 146.9 | 8.9 | 4.7 | 0.3 |
| 2 0 −1 | 2.6688 | 33.55 | 2 | 157.3 | 10.1 | 57.3 | 43.1 |
| 2 1 0 | 2.6453 | 33.86 | 2 | 33.2 | 0.4 | 30.0 | 11.6 |
| 1 −1 4 | 2.6239 | 34.14 | 2 | 151.5 | 9.0 | 60.4 | 46.4 |
| 2 0 2 | 2.6070 | 34.37 | 2 | 7.7 | 0.0 | 38.1 | 18.2 |
| 0 3 −1 | 2.5987 | 34.49 | 2 | 184.8 | 13.1 | 1.8 | 0.0 |
| 0 3 3 | 2.5718 | 34.86 | 2 | 10.6 | 0.0 | 39.9 | 19.5 |
| 1 3 1 | 2.5511 | 35.15 | 2 | 32.0 | 0.4 | 39.0 | 18.3 |
| 1 1 −4 | 2.5387 | 35.33 | 2 | 126.8 | 5.9 | 11.6 | 1.6 |
| 1 1 5 | 2.5058 | 35.81 | 2 | 11.4 | 0.0 | 31.6 | 11.7 |
| 2 0 −2 | 2.4971 | 35.94 | 2 | 103.7 | 3.8 | 34.9 | 14.1 |
| 0 2 5 | 2.4757 | 36.26 | 2 | 160.6 | 8.9 | 8.0 | 0.7 |
| 1 0 5 | 2.4735 | 36.29 | 2 | 12.2 | 0.1 | 50.9 | 29.5 |
| 0 1 −5 | 2.4201 | 37.12 | 2 | 171.7 | 9.6 | 51.9 | 29.4 |
| 2 0 3 | 2.4141 | 37.22 | 2 | 200.0 | 13.0 | 57.5 | 36.0 |
| 2 1 3 | 2.4069 | 37.33 | 2 | 116.9 | 4.4 | 39.1 | 16.5 |
| 0 3 −2 | 2.3900 | 37.60 | 2 | 162.3 | 8.4 | 48.9 | 25.4 |
| 0 2 −4 | 2.3894 | 37.61 | 2 | 13.6 | 0.1 | 47.4 | 23.9 |
| −1 1 5 | 2.3627 | 38.06 | 2 | 37.3 | 0.4 | 65.8 | 45.1 |
| 0 3 4 | 2.3588 | 38.12 | 2 | 222.1 | 15.2 | 84.2 | 73.8 |
| 2 2 0 | 2.3336 | 38.55 | 2 | 64.7 | 1.3 | 46.0 | 21.6 |
| 2 2 2 | 2.3221 | 38.75 | 2 | 42.4 | 0.5 | 24.3 | 6.0 |
| −1 3 3 | 2.2702 | 39.67 | 2 | 140.0 | 5.5 | 52.0 | 26.1 |
| −2 2 1 | 2.2421 | 40.19 | 2 | 139.6 | 5.3 | 57.8 | 31.6 |
| 0 0 6 | 2.2365 | 40.29 | 2 | 124.6 | 4.2 | 26.2 | 6.5 |
| 2 1 4 | 2.2100 | 40.80 | 2 | 212.6 | 12.0 | 33.2 | 10.2 |
| 1 3 −2 | 2.2018 | 40.96 | 2 | 24.0 | 0.2 | 35.6 | 11.6 |
| −1 2 5 | 2.1945 | 41.10 | 2 | 42.4 | 0.5 | 26.7 | 6.5 |
| 1 −3 2 | 2.1841 | 41.30 | 2 | 10.8 | 0.0 | 41.9 | 15.8 |
| 1 2 −4 | 2.1753 | 41.48 | 2 | 133.4 | 4.5 | 66.1 | 39.1 |
| 0 3 −3 | 2.1659 | 41.67 | 2 | 121.9 | 3.8 | 53.6 | 25.5 |
| 1 1 6 | 2.1554 | 41.88 | 2 | 51.8 | 0.7 | 28.0 | 6.9 |
| 1 0 6 | 2.1182 | 42.65 | 2 | 21.8 | 0.1 | 28.0 | 6.7 |
| 2 2 −2 | 2.1024 | 42.99 | 2 | 146.7 | 5.1 | 37.3 | 11.7 |
| 2 −2 2 | 2.1020 | 42.99 | 2 | 71.2 | 1.2 | 30.8 | 8.0 |
| 2 0 −4 | 2.0689 | 43.72 | 2 | 60.4 | 0.8 | 26.6 | 5.8 |
| 0 1 −6 | 2.0617 | 43.88 | 2 | 167.1 | 6.3 | 45.6 | 16.9 |
| −2 1 4 | 2.0503 | 44.13 | 2 | 171.8 | 6.6 | 66.6 | 35.6 |
| 1 3 5 | 2.0455 | 44.24 | 2 | 119.9 | 3.2 | 52.4 | 21.9 |
| 0 4 3 | 2.0258 | 44.70 | 2 | 76.7 | 1.3 | 57.8 | 26.2 |
| 2 3 1 | 2.0176 | 44.89 | 2 | 99.1 | 2.1 | 69.5 | 37.6 |
| 1 4 0 | 1.9565 | 46.37 | 2 | 8.2 | 0.0 | 30.3 | 6.7 |
| 0 1 7 | 1.9510 | 46.51 | 2 | 107.9 | 2.3 | 40.3 | 11.9 |
| 2 3 3 | 1.9506 | 46.52 | 2 | 136.1 | 3.7 | 48.4 | 17.1 |
| 2 2 −3 | 1.9455 | 46.65 | 2 | 114.7 | 2.6 | 46.7 | 15.9 |
| 1 2 −5 | 1.9250 | 47.18 | 2 | 35.2 | 0.2 | 46.8 | 15.7 |
| −1 4 2 | 1.9155 | 47.42 | 2 | 43.8 | 0.4 | 44.5 | 14.0 |
| −2 3 2 | 1.8834 | 48.28 | 2 | 112.1 | 2.3 | 29.1 | 5.8 |
| 1 1 7 | 1.8820 | 48.32 | 2 | 65.1 | 0.8 | 28.0 | 5.4 |
| 2 −3 1 | 1.8689 | 48.68 | 2 | 10.9 | 0.0 | 57.3 | 22.3 |
| 1 4 4 | 1.8621 | 48.87 | 2 | 48.2 | 0.4 | 35.8 | 8.6 |
| 1 −3 4 | 1.8454 | 49.34 | 2 | 67.4 | 0.8 | 47.1 | 14.7 |
| 3 0 0 | 1.8381 | 49.55 | 2 | 86.5 | 1.3 | 36.2 | 8.6 |
| 1 3 −4 | 1.8353 | 49.63 | 2 | 125.0 | 2.7 | 52.4 | 18.0 |
| 2 1 6 | 1.8188 | 50.12 | 2 | 50.1 | 0.4 | 38.3 | 9.4 |
| 3 1 1 | 1.8173 | 50.16 | 2 | 22.1 | 0.1 | 32.4 | 6.8 |
| 0 4 5 | 1.8107 | 50.35 | 2 | 120.1 | 2.4 | 38.9 | 9.7 |
| −1 1 7 | 1.7994 | 50.69 | 2 | 98.1 | 1.6 | 33.1 | 6.9 |
| 2 2 −4 | 1.7866 | 51.08 | 2 | 88.5 | 1.2 | 33.1 | 6.8 |
| −1 4 4 | 1.7819 | 51.23 | 2 | 65.1 | 0.7 | 43.1 | 11.6 |
| 2 2 6 | 1.7612 | 51.87 | 2 | 17.4 | 0.0 | 41.6 | 10.5 |
| 0 3 −5 | 1.7604 | 51.90 | 2 | 62.5 | 0.6 | 35.2 | 7.5 |
| 1 −2 6 | 1.7507 | 52.21 | 2 | 35.2 | 0.2 | 51.9 | 16.2 |
| −1 2 7 | 1.7395 | 52.57 | 2 | 111.3 | 1.9 | 42.9 | 11.0 |
| 3 0 3 | 1.7380 | 52.62 | 2 | 84.4 | 1.1 | 43.0 | 11.0 |
| −2 3 4 | 1.7290 | 52.91 | 2 | 74.1 | 0.8 | 44.3 | 11.6 |
| 0 1 8 | 1.7086 | 53.60 | 2 | 10.1 | 0.0 | 35.8 | 7.4 |
| 2 3 −3 | 1.7034 | 53.77 | 2 | 198.4 | 5.6 | 46.4 | 12.4 |
| 1 3 7 | 1.6944 | 54.08 | 2 | 59.3 | 0.5 | 36.7 | 7.7 |
| 2 4 3 | 1.6855 | 54.39 | 2 | 152.0 | 3.2 | 35.9 | 7.3 |
| 0 4 6 | 1.6848 | 54.42 | 2 | 119.9 | 2.0 | 36.4 | 7.5 |
| 2 −2 5 | 1.6815 | 54.53 | 2 | 132.6 | 2.4 | 40.8 | 9.4 |
| 3 −1 3 | 1.6642 | 55.14 | 2 | 127.7 | 2.2 | 38.6 | 8.2 |
| 3 0 4 | 1.6553 | 55.47 | 2 | 83.2 | 0.9 | 36.0 | 7.1 |
| −3 1 3 | 1.6436 | 55.90 | 2 | 39.3 | 0.2 | 39.8 | 8.6 |
| 2 3 6 | 1.6399 | 56.03 | 2 | 6.8 | 0.0 | 40.6 | 8.9 |
| 2 2 −5 | 1.6364 | 56.16 | 2 | 7.1 | 0.0 | 38.8 | 8.1 |
| −2 4 1 | 1.6331 | 56.29 | 2 | 66.2 | 0.6 | 37.6 | 7.6 |
| −2 3 5 | 1.6277 | 56.49 | 2 | 71.4 | 0.6 | 38.0 | 7.7 |
| 0 2 −7 | 1.6242 | 56.62 | 2 | 165.7 | 3.5 | 58.3 | 18.0 |
| 3 1 −3 | 1.6204 | 56.77 | 2 | 50.8 | 0.3 | 32.6 | 5.6 |
| −2 4 2 | 1.6197 | 56.79 | 2 | 128.7 | 2.1 | 47.8 | 12.0 |
| 0 5 4 | 1.6070 | 57.28 | 2 | 180.2 | 4.0 | 57.6 | 17.3 |
| 0 5 −1 | 1.6013 | 57.51 | 2 | 138.9 | 2.3 | 56.2 | 16.3 |
| 2 −3 4 | 1.5999 | 57.56 | 2 | 102.1 | 1.3 | 32.2 | 5.3 |
| 1 5 0 | 1.5976 | 57.65 | 2 | 110.8 | 1.5 | 51.4 | 13.6 |
| 1 5 4 | 1.5711 | 58.72 | 2 | 96.5 | 1.1 | 38.2 | 7.3 |
| 1 −4 4 | 1.5582 | 59.26 | 2 | 77.7 | 0.7 | 37.0 | 6.7 |
| 0 5 5 | 1.5431 | 59.89 | 2 | 92.2 | 0.9 | 43.9 | 9.4 |
| 2 −1 7 | 1.5383 | 60.10 | 2 | 53.7 | 0.3 | 33.9 | 5.5 |
| 1 4 7 | 1.5333 | 60.32 | 2 | 102.0 | 1.1 | 34.6 | 5.8 |
| 2 0 −7 | 1.5306 | 60.43 | 2 | 145.0 | 2.3 | 35.3 | 6.0 |
| 2 3 7 | 1.5243 | 60.71 | 2 | 105.4 | 1.2 | 52.6 | 13.2 |
| 0 1 9 | 1.5188 | 60.95 | 2 | 50.9 | 0.3 | 35.9 | 6.1 |
| −2 2 7 | 1.5007 | 61.77 | 2 | 142.3 | 2.1 | 45.7 | 9.7 |
| 2 −3 5 | 1.4946 | 62.05 | 2 | 130.3 | 1.7 | 40.3 | 7.5 |
| 1 5 −2 | 1.4879 | 62.36 | 2 | 114.8 | 1.3 | 39.7 | 7.2 |
| 2 4 −3 | 1.4834 | 62.57 | 2 | 126.8 | 1.6 | 37.2 | 6.3 |
| 3 −2 4 | 1.4724 | 63.09 | 2 | 9.1 | 0.0 | 37.7 | 6.4 |
| 2 5 2 | 1.4692 | 63.24 | 2 | 125.3 | 1.5 | 44.4 | 8.8 |
| −1 5 5 | 1.4595 | 63.71 | 2 | 104.7 | 1.1 | 36.3 | 5.8 |
| 3 2 −4 | 1.4419 | 64.58 | 2 | 95.4 | 0.9 | 60.8 | 16.1 |
| −1 1 9 | 1.4389 | 64.73 | 2 | 53.4 | 0.3 | 36.7 | 5.8 |
| 1 4 8 | 1.4239 | 65.50 | 2 | 37.4 | 0.1 | 43.1 | 7.9 |
| 2 −2 7 | 1.4226 | 65.57 | 2 | 63.6 | 0.4 | 56.2 | 13.4 |
| 3 4 1 | 1.4173 | 65.84 | 2 | 22.2 | 0.0 | 44.3 | 8.3 |
| −2 1 8 | 1.4087 | 66.30 | 2 | 102.0 | 0.9 | 61.4 | 15.8 |
| 3 −1 6 | 1.4052 | 66.48 | 2 | 109.2 | 1.1 | 47.3 | 9.3 |
| 0 6 2 | 1.4007 | 66.73 | 2 | 65.7 | 0.4 | 39.6 | 6.5 |
| 4 0 0 | 1.3786 | 67.94 | 2 | 127.1 | 1.4 | 53.6 | 11.6 |
| 0 6 0 | 1.3752 | 68.13 | 2 | 79.1 | 0.5 | 42.5 | 7.3 |
| 4 1 0 | 1.3682 | 68.53 | 2 | 104.6 | 0.9 | 45.2 | 8.2 |
| 4 0 2 | 1.3670 | 68.60 | 2 | 135.1 | 1.5 | 75.2 | 22.6 |
| 4 1 2 | 1.3655 | 68.68 | 2 | 105.4 | 0.9 | 52.8 | 11.1 |
| 2 2 9 | 1.3587 | 69.08 | 2 | 128.4 | 1.3 | 55.2 | 12.1 |
| 2 5 −2 | 1.3541 | 69.34 | 2 | 108.0 | 0.9 | 44.1 | 7.7 |
| 1 1 10 | 1.3481 | 69.70 | 2 | 76.9 | 0.5 | 45.9 | 8.2 |
| 1 6 0 | 1.3463 | 69.80 | 2 | 86.0 | 0.6 | 43.6 | 7.4 |

### Limits

As a test, six supercells were drawn from the harmonic phonons' own distribution of displacements, with zero-point motion. This is the rms force that the harmonic constants miss in them, as a share of the whole, at the first of 100, 300 and 600 K where it passes 40%. The test's supercell is smaller than the phonons', and has harmonic constants of its own. A large share need not shift an element's mean frequency much.

| T (K) | All atoms of S2 | O | K | Cr | Pd |
| --- | --- | --- | --- | --- | --- |
| 300 | 39% | 47% | 52% | 28% | 23% |
| 600 | 52% | 60% | 73% | 37% | 28% |

Texture, absorption, anomalous scattering and diffuse scattering are left out. In S2 52% of the rms force at 600 K isn't harmonic, so its values at that temperature and above are rough. For K in S2 52% of the rms force isn't harmonic at 300 K, so that element's motion is rough from there. No separate long-range electric term is added to the phonons, so the splitting of longitudinal from transverse optical modes is missing at Γ and rough near it.

## Local structure and the atoms' vibrations of polymorph S2

The phonons here are calculated in the learned interatomic potential that was used for the structure search.

Total scattering and X-ray absorption fine structure see distances between atoms, blurred by vibration. Neighbours tend to move together, so the blur is less than their separate motions would give. For two atoms joined by the unit vector d, the mean square relative displacement is σ² = d·U₁·d + d·U₂·d − 2⟨(d·u₁)(d·u₂)⟩, where U is an atom's own mean square displacement and the last term is summed over all the phonons with their phases.

### Polymorph S2

The phonons are the learned potential's, from a supercell of 2592 atoms and a mesh of 12×8×4 wave vectors. Distances are those of its static structure, with no thermal expansion.

#### Near contacts

Each row is a set of contacts that symmetry makes equal, in the first shell of its two elements. Two elements are listed if their shortest distance is within 1.25 times the larger of their nearest-neighbour distances. A shell ends at the widest gap in their distances that begins within 1.35 times the shortest. σ² is in Å². The last column is the share of the two atoms' separate motion at 300 K that their moving together removes.

| Pair | Length (Å) | In the primitive cell | σ² at 20 K | σ² at 100 K | σ² at 200 K | σ² at 300 K | σ² at 450 K | σ² at 600 K | Correlation |
| --- | --- | --- | --- | --- | --- | --- | --- | --- | --- |
| K–O | 2.564 | 2 | 0.0053 | 0.0063 | 0.0089 | 0.0121 | 0.0173 | 0.0226 | 79% |
| K–O | 2.623 | 2 | 0.0055 | 0.0068 | 0.0102 | 0.0141 | 0.0203 | 0.0267 | 71% |
| K–O | 2.653 | 2 | 0.0058 | 0.0072 | 0.0109 | 0.0151 | 0.0218 | 0.0287 | 64% |
| K–O | 2.666 | 2 | 0.0066 | 0.0079 | 0.0116 | 0.0161 | 0.0231 | 0.0304 | 73% |
| K–O | 2.681 | 2 | 0.0070 | 0.0086 | 0.0129 | 0.0180 | 0.0261 | 0.0343 | 66% |
| K–O | 2.695 | 2 | 0.0068 | 0.0083 | 0.0123 | 0.0171 | 0.0247 | 0.0325 | 67% |
| K–O | 2.699 | 2 | 0.0074 | 0.0095 | 0.0148 | 0.0209 | 0.0304 | 0.0400 | 68% |
| K–O | 2.722 | 2 | 0.0071 | 0.0088 | 0.0134 | 0.0187 | 0.0272 | 0.0358 | 66% |
| K–O | 2.746 | 2 | 0.0081 | 0.0111 | 0.0181 | 0.0258 | 0.0377 | 0.0499 | 70% |
| K–O | 2.756 | 2 | 0.0079 | 0.0108 | 0.0174 | 0.0248 | 0.0363 | 0.0480 | 57% |
| K–O | 2.781 | 2 | 0.0063 | 0.0097 | 0.0158 | 0.0225 | 0.0328 | 0.0433 | 43% |
| K–O | 2.786 | 2 | 0.0081 | 0.0113 | 0.0182 | 0.0260 | 0.0380 | 0.0502 | 53% |
| K–O | 2.816 | 2 | 0.0085 | 0.0128 | 0.0214 | 0.0307 | 0.0451 | 0.0597 | 51% |
| K–O | 2.859 | 2 | 0.0090 | 0.0135 | 0.0227 | 0.0327 | 0.0481 | 0.0636 | 44% |
| K–O | 2.891 | 2 | 0.0090 | 0.0136 | 0.0228 | 0.0328 | 0.0482 | 0.0638 | 36% |
| K–O | 2.893 | 2 | 0.0083 | 0.0159 | 0.0281 | 0.0409 | 0.0604 | 0.0801 | 27% |
| K–O | 2.902 | 2 | 0.0111 | 0.0218 | 0.0395 | 0.0580 | 0.0860 | 0.1143 | 29% |
| K–O | 2.914 | 2 | 0.0106 | 0.0175 | 0.0306 | 0.0445 | 0.0658 | 0.0873 | 30% |
| K–O | 2.924 | 2 | 0.0096 | 0.0192 | 0.0348 | 0.0510 | 0.0757 | 0.1005 | 18% |
| K–O | 2.940 | 2 | 0.0073 | 0.0118 | 0.0200 | 0.0287 | 0.0421 | 0.0557 | 34% |
| K–O | 2.975 | 2 | 0.0135 | 0.0284 | 0.0523 | 0.0771 | 0.1147 | 0.1525 | 37% |
| K–O | 2.977 | 2 | 0.0094 | 0.0189 | 0.0344 | 0.0504 | 0.0747 | 0.0992 | 17% |
| K–O | 3.004 | 2 | 0.0088 | 0.0173 | 0.0309 | 0.0450 | 0.0666 | 0.0884 | 16% |
| K–O | 3.011 | 2 | 0.0114 | 0.0285 | 0.0537 | 0.0795 | 0.1184 | 0.1574 | −3% |
| K–O | 3.021 | 2 | 0.0114 | 0.0221 | 0.0398 | 0.0583 | 0.0865 | 0.1149 | 20% |
| K–O | 3.045 | 2 | 0.0110 | 0.0263 | 0.0494 | 0.0730 | 0.1086 | 0.1444 | 0% |
| Cr–O | 1.635 | 2 | 0.0015 | 0.0015 | 0.0015 | 0.0016 | 0.0017 | 0.0019 | 94% |
| Cr–O | 1.637 | 2 | 0.0015 | 0.0015 | 0.0015 | 0.0016 | 0.0017 | 0.0020 | 95% |
| Cr–O | 1.637 | 2 | 0.0015 | 0.0015 | 0.0015 | 0.0016 | 0.0018 | 0.0020 | 96% |
| Cr–O | 1.640 | 2 | 0.0015 | 0.0015 | 0.0015 | 0.0016 | 0.0017 | 0.0019 | 96% |
| Cr–O | 1.649 | 2 | 0.0016 | 0.0016 | 0.0016 | 0.0016 | 0.0018 | 0.0020 | 96% |
| Cr–O | 1.656 | 2 | 0.0016 | 0.0016 | 0.0016 | 0.0017 | 0.0018 | 0.0021 | 95% |
| Cr–O | 1.685 | 2 | 0.0016 | 0.0017 | 0.0017 | 0.0018 | 0.0020 | 0.0023 | 94% |
| Cr–O | 1.685 | 2 | 0.0017 | 0.0017 | 0.0017 | 0.0018 | 0.0020 | 0.0023 | 94% |
| Pd–O | 1.993 | 2 | 0.0022 | 0.0023 | 0.0025 | 0.0030 | 0.0038 | 0.0048 | 91% |
| Pd–O | 1.998 | 2 | 0.0024 | 0.0024 | 0.0026 | 0.0030 | 0.0038 | 0.0047 | 91% |
| Pd–O | 2.015 | 2 | 0.0025 | 0.0026 | 0.0028 | 0.0032 | 0.0041 | 0.0051 | 89% |
| Pd–O | 2.031 | 2 | 0.0026 | 0.0026 | 0.0029 | 0.0034 | 0.0044 | 0.0055 | 88% |
| Pd–O | 2.035 | 2 | 0.0026 | 0.0026 | 0.0029 | 0.0033 | 0.0043 | 0.0054 | 89% |
| Pd–O | 2.035 | 2 | 0.0025 | 0.0026 | 0.0028 | 0.0033 | 0.0042 | 0.0052 | 89% |
| Pd–O | 2.045 | 2 | 0.0027 | 0.0028 | 0.0032 | 0.0038 | 0.0051 | 0.0064 | 87% |
| Pd–O | 2.051 | 2 | 0.0027 | 0.0028 | 0.0031 | 0.0036 | 0.0047 | 0.0059 | 88% |
| K–Pd | 3.198 | 2 | 0.0042 | 0.0060 | 0.0102 | 0.0147 | 0.0216 | 0.0286 | 63% |
| K–Pd | 3.329 | 2 | 0.0048 | 0.0077 | 0.0134 | 0.0195 | 0.0289 | 0.0384 | 47% |
| K–Pd | 3.448 | 2 | 0.0054 | 0.0101 | 0.0183 | 0.0269 | 0.0400 | 0.0532 | 36% |
| K–Pd | 3.520 | 2 | 0.0058 | 0.0114 | 0.0209 | 0.0308 | 0.0457 | 0.0608 | 30% |
| K–Pd | 3.550 | 2 | 0.0072 | 0.0168 | 0.0317 | 0.0470 | 0.0701 | 0.0932 | 16% |
| K–Pd | 3.562 | 2 | 0.0063 | 0.0123 | 0.0227 | 0.0334 | 0.0498 | 0.0662 | 33% |
| K–Pd | 3.563 | 2 | 0.0050 | 0.0101 | 0.0184 | 0.0270 | 0.0402 | 0.0534 | 39% |

Where a shell is narrow, a measurement sees its thermal σ² and the static variance of its lengths added together. By kind, and split at any gap of over 0.2 Å, these are:

| Pair | Contacts in the primitive cell | Mean length (Å) | Static variance (Å²) | Thermal σ² at 20 K (Å²) | At 300 K | Range of lengths (Å) | Range of σ² at 300 K |
| --- | --- | --- | --- | --- | --- | --- | --- |
| K–O | 52 | 2.829 | 0.0188 | 0.0085 | 0.0359 | 2.564 to 3.045 | 0.0121 to 0.0795 |
| Cr–O | 16 | 1.653 | 0.0004 | 0.0016 | 0.0016 | 1.635 to 1.685 | 0.0016 to 0.0018 |
| Pd–O | 16 | 2.025 | 0.0004 | 0.0025 | 0.0033 | 1.993 to 2.051 | 0.0030 to 0.0038 |
| K–Pd | 14 | 3.453 | 0.0169 | 0.0055 | 0.0285 | 3.198 to 3.563 | 0.0147 to 0.0470 |

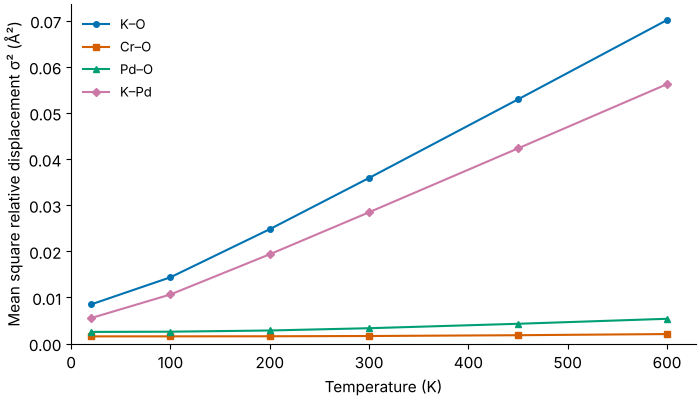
The mean σ² of each kind of near contact in S2. A stiff bond has a small value that rises slowly.

#### Pair distribution

Every pair within 13.5 Å adds a Gaussian of variance σ² at its distance. With ρᵢⱼ(r) the pairs of two elements per Å and per atom, each counted from both of its atoms, ρ the atoms per Å³ and w an element's weight, G(r) = Σ wᵢ·wⱼ·ρᵢⱼ(r)/(⟨w⟩²·r) − 4πr·ρ. Here ρ = 1/16.944. For X-rays w is taken as the atomic number, and for neutrons it is the natural element's scattering length in pymatgen's table. At 300 K, in 1/Å²:

| r (Å) | X-rays | neutrons |
| --- | --- | --- |
| 1.20 | −0.89 | −0.89 |
| 1.30 | −0.96 | −0.96 |
| 1.40 | −1.04 | −1.04 |
| 1.50 | −1.11 | −1.11 |
| 1.60 | 0.64 | 0.90 |
| 1.70 | 0.55 | 0.81 |
| 1.80 | −1.31 | −1.31 |
| 1.90 | −0.92 | −0.93 |
| 2.00 | 2.18 | 2.07 |
| 2.10 | 0.20 | 0.15 |
| 2.20 | −1.56 | −1.56 |
| 2.30 | −1.67 | −1.65 |
| 2.40 | −1.61 | −1.43 |
| 2.50 | −1.31 | −0.71 |
| 2.60 | −0.24 | 1.14 |
| 2.70 | 3.38 | 3.67 |
| 2.80 | 3.32 | 1.99 |
| 2.90 | 0.13 | 0.24 |
| 3.00 | −0.79 | −0.16 |
| 3.10 | −0.35 | −0.22 |
| 3.20 | −0.10 | −0.22 |
| 3.30 | 0.47 | −0.27 |
| 3.40 | 0.99 | −0.43 |
| 3.50 | 0.43 | −0.71 |
| 3.60 | −0.14 | −0.82 |
| 3.70 | −0.36 | −0.79 |
| 3.80 | −0.48 | −0.74 |
| 3.90 | −0.42 | −0.48 |
| 4.00 | −0.23 | 0.09 |
| 4.10 | −0.27 | 0.09 |
| 4.20 | −0.51 | −0.34 |
| 4.30 | −0.40 | −0.21 |
| 4.40 | −0.10 | 0.15 |
| 4.50 | −0.08 | 0.08 |
| 4.60 | 0.07 | −0.15 |
| 4.70 | 0.24 | −0.31 |
| 4.80 | 0.24 | −0.34 |
| 4.90 | 0.16 | −0.21 |
| 5.00 | −0.05 | −0.02 |
| 5.10 | 0.00 | 0.26 |
| 5.20 | 0.29 | 0.59 |
| 5.30 | 0.57 | 0.85 |
| 5.40 | 1.13 | 1.07 |
| 5.50 | 1.67 | 1.16 |
| 5.60 | 1.18 | 0.89 |
| 5.70 | 0.11 | 0.40 |
| 5.80 | −0.74 | 0.01 |
| 5.90 | −1.10 | −0.16 |
| 6.00 | −1.19 | −0.19 |
| 6.10 | −1.19 | −0.21 |
| 6.20 | −1.11 | −0.27 |
| 6.30 | −1.02 | −0.32 |
| 6.40 | −0.89 | −0.35 |
| 6.50 | −0.58 | −0.27 |
| 6.60 | −0.11 | −0.13 |
| 6.70 | 0.31 | −0.10 |
| 6.80 | 0.56 | −0.15 |
| 6.90 | 0.71 | −0.11 |
| 7.00 | 0.81 | 0.06 |
| 7.10 | 0.72 | 0.15 |
| 7.20 | 0.35 | 0.02 |
| 7.30 | −0.01 | −0.15 |
| 7.40 | −0.13 | −0.17 |
| 7.50 | −0.13 | −0.07 |
| 7.60 | −0.17 | 0.01 |
| 7.70 | −0.34 | 0.01 |
| 7.80 | −0.59 | −0.06 |
| 7.90 | −0.72 | −0.14 |
| 8.00 | −0.58 | −0.18 |

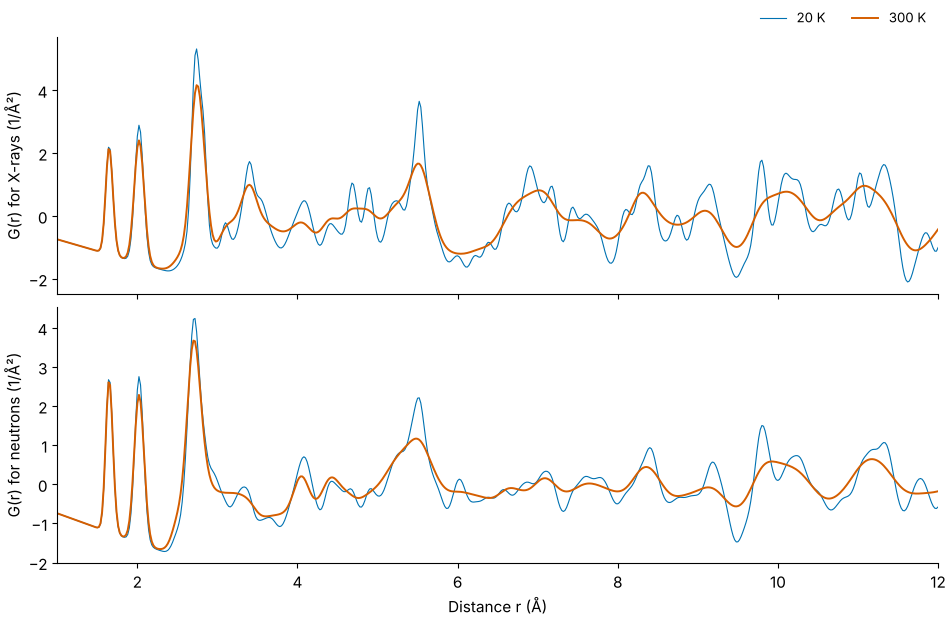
The reduced pair distribution function of S2 at 20 and 300 K, weighted for X-rays and for neutrons. The peaks' widths come from harmonic vibration alone, with no instrument's blur.

#### Kinetic energies and isotopes

An atom's kinetic energy K is half of its share of every mode's energy, and its mean force constant is its mass times its mean square angular frequency. K exceeds the classical 3kT/2 by an amount that, when hot, goes as the force constant over the mass, so among one element's sites the stiffest draws the heavy isotopes most. Modes too soft to count elsewhere are given their classical energy here. For a nominal isotope one unit heavier than the element's mean mass m, whether or not it has one, ln β = (K/kT − 3/2)/(m + 1), to first order in the mass. For the first site below at 300 K that is (54.491/25.852 − 1.5)/(16.00 + 1) = 35.76×10⁻³. Between two phases at equilibrium the difference of their 1000 ln β is the vibrational part of the fractionation, per thousand. In the heaviest elements the nucleus's size matters more.

| Element | Atoms | Nearest neighbour (Å) | K at 20 K (meV) | K at 300 K | K at 600 K | Force constant (N/m) | 1000 ln β at 300 K | At 600 K |
| --- | --- | --- | --- | --- | --- | --- | --- | --- |
| O | 2 | 1.637 | 37.499 | 54.491 | 86.619 | 244 | 35.76 | 10.31 |
| O | 2 | 1.685 | 41.921 | 56.545 | 87.648 | 270 | 40.43 | 11.48 |
| O | 2 | 1.649 | 36.356 | 54.020 | 86.308 | 235 | 34.68 | 9.96 |
| O | 2 | 1.640 | 38.964 | 55.272 | 87.051 | 256 | 37.53 | 10.80 |
| O | 2 | 1.685 | 41.310 | 55.443 | 86.902 | 248 | 37.92 | 10.63 |
| O | 2 | 1.635 | 40.020 | 55.751 | 87.344 | 264 | 38.62 | 11.14 |
| O | 2 | 1.637 | 38.428 | 54.849 | 86.799 | 249 | 36.57 | 10.52 |
| O | 2 | 1.656 | 38.694 | 54.588 | 86.576 | 242 | 35.98 | 10.26 |
| O | 2 | 1.998 | 42.685 | 54.169 | 85.792 | 214 | 35.02 | 9.37 |
| O | 2 | 2.015 | 41.242 | 53.223 | 85.256 | 200 | 32.87 | 8.76 |
| K | 2 | 2.681 | 10.058 | 39.841 | 78.093 | 33 | 1.03 | 0.26 |
| K | 2 | 2.564 | 12.058 | 40.294 | 78.323 | 48 | 1.46 | 0.37 |
| K | 2 | 2.623 | 11.009 | 39.965 | 78.155 | 37 | 1.15 | 0.29 |
| K | 2 | 2.653 | 10.596 | 39.886 | 78.115 | 35 | 1.07 | 0.27 |
| Cr | 2 | 1.637 | 40.036 | 57.134 | 88.257 | 942 | 13.40 | 3.91 |
| Cr | 2 | 1.635 | 40.039 | 57.174 | 88.287 | 945 | 13.43 | 3.92 |
| Pd | 1 | 2.035 | 18.949 | 42.959 | 79.735 | 373 | 1.51 | 0.39 |
| Pd | 1 | 2.031 | 19.407 | 43.115 | 79.814 | 387 | 1.56 | 0.41 |
| Pd | 2 | 1.993 | 17.933 | 42.670 | 79.586 | 348 | 1.40 | 0.37 |

### Limits

As a test, six supercells were drawn from the harmonic phonons' own distribution of displacements, with zero-point motion. This is the rms force that the harmonic constants miss in them, as a share of the whole, at the first of 100, 300 and 600 K where it passes 40%. The test's supercell is smaller than the phonons', and has harmonic constants of its own. A large share need not shift an element's mean frequency much.

| T (K) | All atoms of S2 | O | K | Cr | Pd |
| --- | --- | --- | --- | --- | --- |
| 300 | 39% | 47% | 52% | 28% | 23% |
| 600 | 52% | 60% | 73% | 37% | 28% |

The motion is harmonic, so the peaks are symmetric. These values have no error bar of their own. In S2 52% of the rms force at 600 K isn't harmonic, so its values at that temperature and above are rough. For K in S2 52% of the rms force isn't harmonic at 300 K, so that element's motion is rough from there. No separate long-range electric term is added to the phonons, so the splitting of longitudinal from transverse optical modes is missing at Γ and rough near it. The K–O shell has no clear end, as the next distance after 3.045 Å is 3.244 Å.

## Optical properties of K2CrPdO5 in polymorph S2

It is one ordered structure, in space group P-1.

#### Set-up

The cell has 36 atoms, and these vectors in Å, which fix the axes x, y and z and all fractional coordinates: a₁ = (5.5203, -0.0002, -0.0101); a₂ = (0.4567, 8.2999, 0.0059); a₃ = (1.1065, 2.3686, 13.1518). The ground state is that of r²SCAN+rVV10 in VASP, at 600 eV on a 3×2×2 mesh, with 320 valence electrons.

```
       N       E                     dE             d eps       ncg     rms          rms(c)
DAV:   1    -0.395342738286E+03   -0.39534E+03   -0.89486E+00  5632   0.402E+01    0.169E+01
DAV:   2    -0.405307772162E+03   -0.99650E+01   -0.48163E+01  5520   0.124E+02    0.254E+01
DAV:   3    -0.393783349769E+03    0.11524E+02   -0.73837E+00  5864   0.519E+01    0.775E+00
DAV:   4    -0.393295835423E+03    0.48751E+00   -0.13786E+00  6064   0.139E+01    0.470E+00
DAV:   5    -0.393125399158E+03    0.17044E+00   -0.30275E-01  6152   0.711E+00    0.348E+00
DAV:   6    -0.392997511197E+03    0.12789E+00   -0.15395E-01  6144   0.551E+00    0.216E+00
DAV:   7    -0.392950556591E+03    0.46955E-01   -0.10769E-01  6024   0.405E+00    0.121E+00
DAV:   8    -0.392942631565E+03    0.79250E-02   -0.33432E-02  6128   0.239E+00    0.605E-01
DAV:   9    -0.392943211680E+03   -0.58012E-03   -0.95060E-03  6040   0.771E-01    0.393E-01
DAV:  10    -0.392942691688E+03    0.51999E-03   -0.27139E-03  5592   0.768E-01    0.189E-01
DAV:  11    -0.392942670326E+03    0.21363E-04   -0.13667E-03  5784   0.231E-01    0.644E-02
DAV:  12    -0.392942684097E+03   -0.13771E-04   -0.22379E-04  5088   0.109E-01    0.511E-02
DAV:  13    -0.392942686048E+03   -0.19507E-05   -0.81149E-06  2472   0.390E-02
   1 F= -.39294269E+03 E0= -.39294269E+03  d E =-.151557E-15
```

Its density was then held while many empty bands were found on other meshes. ε₂ is the sum of the squared dipoles of all the vertical transitions at each energy, integrated by tetrahedra, and ε₁ follows from it by the Kramers–Kronig relation. This treats electrons and holes as independent, so it has no excitons, no local fields and no transitions that need a phonon. These are the optical run's main settings.

```
ENCUT = 600
NBANDS = 337
ISMEAR = -5
SIGMA = 0.03
METAGGA = R2SCAN
LUSE_VDW = True
BPARAM = 11.95
CPARAM = 0.0093
ICHARG = 11
LOPTICS = True
OMEGAMAX = 120
NEDOS = 12001
CSHIFT = 1e-06
```

#### Convergence

On the 4×2×1 mesh VASP's real part begins with the static tensor:

```
  frequency dependent      REAL DIELECTRIC FUNCTION (independent particle, no local field effects) density-density
     E(ev)        X           Y           Z          XY          YZ          ZX
    0.000000    4.256422    4.654962    4.720010    0.013367    0.197096    0.100296
```

On the 5×3×2 mesh VASP's real part begins with the static tensor:

```
  frequency dependent      REAL DIELECTRIC FUNCTION (independent particle, no local field effects) density-density
     E(ev)        X           Y           Z          XY          YZ          ZX
    0.000000    4.271045    4.660993    4.732772    0.015278    0.192972    0.102124
```

| Mesh | Distinct points | Bands | Complete to (eV) | Least direct gap (eV) | ε₁(0) along x | Along y | Along z | Mean |
| --- | --- | --- | --- | --- | --- | --- | --- | --- |
| 4×2×1 | 6 | 344 | 22.58 | 0.688 | 4.256 | 4.655 | 4.720 | 4.544 |
| 5×3×2 | 16 | 352 | 23.37 | 0.702 | 4.271 | 4.661 | 4.733 | 4.555 |

A run is complete up to its top band's lowest level, measured from the valence top. VASP rounds the number of bands up to suit its processors, so two meshes can have unlike numbers. The finer mesh is the one used from here on. As a check, the static limit was also summed directly from the dipoles at the mesh's points, as ε = 1 + (8π e²/V) Σ w r²/ΔE, where r² is the squared dipole as a mean over x, y and z, with e² = 14.400 eV Å, V = 602.60 Å³ and w each point's weight with its spins. That gives 4.545, against 4.555 from VASP. Up to 20 eV, where both runs are complete, this sum is 4.245 on the coarser mesh and 4.242 on the finer. The table shows how this sum and the oscillator strengths build up with the transitions' energy.

| Up to (eV) | ε₁(0) so far | Electrons' worth of strength |
| --- | --- | --- |
| 1 | 1.001 | 0.00 |
| 2 | 1.118 | 0.13 |
| 3 | 1.495 | 1.21 |
| 4 | 2.117 | 4.65 |
| 5 | 2.571 | 8.68 |
| 6 | 2.952 | 13.74 |
| 7 | 3.314 | 20.54 |
| 8 | 3.577 | 26.91 |
| 10 | 3.805 | 34.66 |
| 12 | 3.941 | 41.82 |
| 14 | 4.039 | 49.04 |
| 16 | 4.115 | 56.50 |
| 18 | 4.179 | 64.49 |
| 20 | 4.242 | 74.46 |
| 22 | 4.346 | 94.64 |
| 24 | 4.454 | 119.66 |
| 26 | 4.500 | 131.89 |
| 28 | 4.520 | 138.12 |
| 30 | 4.527 | 140.74 |
| all | 4.545 | 157.94 |

A complete set of bands would give about the cell's 320 electrons, so 162 are missing, all in transitions above 23.37 eV. One electron's strength at the energy ΔE adds (4π e² ħ²/mV)/ΔE² = 2.29 eV²/ΔE² to the static permittivity. So the permittivity here is too low, by at most 162 × 2.29/23.37² = 0.68, and by less as far as those transitions lie higher.

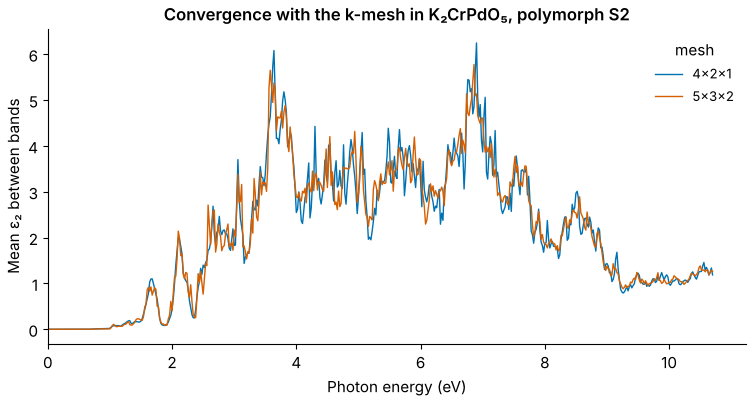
The mean ε₂ of transitions between bands on each k-mesh, as calculated, with no shift and no further smoothing.

#### The gap

The band edges were sought on the finer mesh and in a further run at the held density, at Γ and at the band edges' own points. These are VASP's levels in eV round the gap, where the edges and the least direct gap lie.

```
 k-point     2 :       0.0000    0.0000    0.5000
  band No.  band energies     occupation
    159       2.8202      2.00000
    160       3.1261      2.00000
    161       3.8817      0.00000
    162       3.9446      0.00000
 k-point     3 :       0.5000    0.3333    0.0000
  band No.  band energies     occupation
    159       2.3618      2.00000
    160       2.5329      2.00000
    161       3.7922      0.00000
    162       3.8652      0.00000
 k-point     1 :       0.0000    0.3333    0.0000
  band No.  band energies     occupation
    159       2.8129      2.00000
    160       3.1213      2.00000
    161       3.8231      0.00000
    162       3.9384      0.00000
```

So r²SCAN+rVV10 has the valence top at (0, 0, 0.5) and the conduction bottom at (0.5, 0.333, 0), and its gap is 3.7922 − 3.1261 = 0.666 eV. The least direct gap is 0.702 eV, at (0, 0.333, 0).

A semilocal functional tends to make gaps too narrow, so the levels were calculated again in the hybrid HSE06. A gap needs fewer k-points than a spectrum does. It was run at 500 eV on a 3×2×2 mesh, with the band edges' own points added at no weight where the mesh lacks them. r²SCAN was run first with the same settings and no rVV10, to give the starting orbitals and a gap to compare with.

```
 k-point     5 :       0.0000    0.0000    0.5000
  band No.  band energies     occupation
    159       2.8464      2.00000
    160       3.1516      2.00000
    161       3.9039      0.00000
    162       3.9664      0.00000
 k-point     4 :       0.3333    0.5000    0.0000
  band No.  band energies     occupation
    159       2.4926      2.00000
    160       2.6608      2.00000
    161       3.8080      0.00000
    162       3.9010      0.00000
 k-point     3 :       0.0000    0.5000    0.0000
  band No.  band energies     occupation
    159       2.8371      2.00000
    160       3.1455      2.00000
    161       3.8324      0.00000
    162       3.9524      0.00000
```

Its gap is 3.8080 − 3.1516 = 0.656 eV, and its least direct gap among these few points 0.687 eV. The hybrid then took these settings and cycles.

```
ENCUT = 500
NBANDS = 192
GGA = PE
LHFCALC = True
HFSCREEN = 0.20787
PRECFOCK = Fast
```

```
       N       E                     dE             d eps       ncg     rms          rms(c)
DAV:   1    -0.291909805359E+03   -0.29191E+03   -0.46131E+00  5760   0.240E+01    0.649E+00
DAV:   2    -0.291658306438E+03    0.25150E+00   -0.94851E-01  6480   0.142E+01    0.383E+00
DAV:   3    -0.291733209967E+03   -0.74904E-01   -0.16401E-01  6608   0.298E+00    0.347E+00
DAV:   4    -0.291698333589E+03    0.34876E-01   -0.63612E-02  6016   0.365E+00    0.246E+00
DAV:   5    -0.291701396795E+03   -0.30632E-02   -0.22796E-02  6096   0.119E+00    0.180E+00
DAV:   6    -0.291698464280E+03    0.29325E-02   -0.50460E-03  4352   0.128E+00    0.131E+00
DAV:   7    -0.291697555212E+03    0.90907E-03   -0.17984E-03  3056   0.509E-01    0.964E-01
DAV:   8    -0.291696974668E+03    0.58054E-03   -0.10909E-03  2432   0.382E-01    0.716E-01
DAV:   9    -0.291696649964E+03    0.32470E-03   -0.64104E-04  2160   0.367E-01
   1 F= -.29169665E+03 E0= -.29169665E+03  d E =-.105334E-40
```

These are its levels at every point that was run.

```
 k-point     1 :       0.0000    0.0000    0.0000
  band No.  band energies     occupation
    159       2.1144      2.00000
    160       2.3834      2.00000
    161       4.3799      0.00000
    162       4.4490      0.00000
 k-point     2 :       0.3333    0.0000    0.0000
  band No.  band energies     occupation
    159       1.7040      2.00000
    160       1.9165      2.00000
    161       4.3474      0.00000
    162       4.3842      0.00000
 k-point     3 :       0.0000    0.5000    0.0000
  band No.  band energies     occupation
    159       2.1085      2.00000
    160       2.3766      2.00000
    161       4.3295      0.00000
    162       4.4311      0.00000
 k-point     4 :       0.3333    0.5000    0.0000
  band No.  band energies     occupation
    159       1.7094      2.00000
    160       1.9096      2.00000
    161       4.2897      0.00000
    162       4.3820      0.00000
 k-point     5 :       0.0000    0.0000    0.5000
  band No.  band energies     occupation
    159       2.1161      2.00000
    160       2.3847      2.00000
    161       4.3992      0.00000
    162       4.4317      0.00000
 k-point     6 :       0.3333    0.0000    0.5000
  band No.  band energies     occupation
    159       1.7034      2.00000
    160       1.9152      2.00000
    161       4.3390      0.00000
    162       4.3987      0.00000
 k-point     7 :       0.0000    0.5000    0.5000
  band No.  band energies     occupation
    159       2.1090      2.00000
    160       2.3772      2.00000
    161       4.3579      0.00000
    162       4.3934      0.00000
 k-point     8 :       0.3333    0.5000    0.5000
  band No.  band energies     occupation
    159       1.7093      2.00000
    160       1.9088      2.00000
    161       4.3088      0.00000
    162       4.3504      0.00000
 k-point     9 :       0.5000    0.3333    0.0000
  band No.  band energies     occupation
    159       1.6269      2.00000
    160       1.7819      2.00000
    161       4.2921      0.00000
    162       4.3634      0.00000
```

The valence top lies at (0, 0, 0.5) and the conduction bottom at (0.333, 0.5, 0), so the gap is 4.2897 − 2.3847 = 1.905 eV. Among these points the least direct gap is 1.953 eV, at (0, 0.5, 0). At the same settings the hybrid thus changes the gap by +1.249 eV. Those settings, with no rVV10, a lower cutoff and fewer points, take the gap from r²SCAN+rVV10's 0.666 to 0.656 eV, which no error bar here covers. Against the gap of the spectrum's own bands, HSE06's lies 1.9050 − 0.6661 = 1.2389 eV higher. Moving all their empty levels up by that puts their least direct gap at 0.702 + 1.239 = 1.94 eV.

For an error bar both were run again on a 2×2×1 mesh. First r²SCAN, then HSE06:

```
 k-point     5 :       0.0000    0.0000    0.5000
  band No.  band energies     occupation
    159       2.8502      2.00000
    160       3.1560      2.00000
    161       3.9045      0.00000
    162       3.9671      0.00000
 k-point     4 :       0.5000    0.5000    0.0000
  band No.  band energies     occupation
    159       2.3948      2.00000
    160       2.5618      2.00000
    161       3.8002      0.00000
    162       3.8847      0.00000
```

```
 k-point     5 :       0.0000    0.0000    0.5000
  band No.  band energies     occupation
    159       2.1190      2.00000
    160       2.3760      2.00000
    161       4.3991      0.00000
    162       4.4322      0.00000
 k-point     4 :       0.5000    0.5000    0.0000
  band No.  band energies     occupation
    159       1.6333      2.00000
    160       1.7845      2.00000
    161       4.2767      0.00000
    162       4.3649      0.00000
```

Here the gaps are 3.8002 − 3.1560 = 0.644 eV and 4.2767 − 2.3760 = 1.901 eV, so the hybrid's change is +1.256 eV. HSE06's gaps on the two meshes differ by |1.9050 − 1.9007| = 0.0043 eV.

Heavy atoms' orbitals make up part of the band edges, so r²SCAN was also run with spinors and spin–orbit coupling, self-consistently on a 2×2×1 mesh with the band edges' own points added. Without the coupling it gave edges that are already printed above. These are the edges with it, where each level holds one electron.

```
 k-point     5 :       0.0000    0.0000    0.5000
  band No.  band energies     occupation
    317       2.8458      1.00000
    318       2.8459      1.00000
    319       3.1604      1.00000
    320       3.1604      1.00000
    321       3.9077      0.00000
    322       3.9077      0.00000
    323       3.9698      0.00000
    324       3.9698      0.00000
 k-point     4 :       0.5000    0.5000    0.0000
  band No.  band energies     occupation
    317       2.4176      1.00000
    318       2.4176      1.00000
    319       2.5716      1.00000
    320       2.5716      1.00000
    321       3.8040      0.00000
    322       3.8040      0.00000
    323       3.8879      0.00000
    324       3.8879      0.00000
```

The gap goes from 3.8002 − 3.1560 = 0.644 eV to 3.8040 − 3.1604 = 0.644 eV, a change of -0.001 eV. Added to HSE06's gap, that gives 1.90 eV. The spectrum below leaves the coupling out.

#### Which transitions are allowed

A transition's oscillator strength along an axis is f = ΔE |r|² / (ħ²/2m), with r the dipole between its two states, read from VASP's file WAVEDER. It is added up over degenerate levels, for one spin. ħ²/2m is 3.810 eV Å². Here and below, physical constants are CODATA's. V1 is the highest filled band and C1 the lowest empty one. Here a transition counts as allowed if f reaches 0.05 along some axis, as forbidden if it stays under 0.001, and as weak in between. These are the lowest at the points of the further run, among those from at most the 11 highest filled bands to at most the 7 lowest empty ones, with r²SCAN+rVV10's own energies.

At (0, 0.333, 0):

| ΔE (eV) | From | To | r² along x, y, z (Å²) | f along x | f along y | f along z | Kind |
| --- | --- | --- | --- | --- | --- | --- | --- |
| 0.702 | V1 (Pd d 82% and O p 16%) | C1 (Cr d 46%, O p 26% and Pd d 22%) | 0.0024, 0.0006, 0.0029 | 0.0004 | 0.0001 | 0.0005 | forbidden |
| 0.817 | V1 (Pd d 82% and O p 16%) | C2 (Cr d 51%, O p 29% and Pd d 17%) | 0.0000, 0.0018, 0.0002 | 0.0000 | 0.0004 | 0.0000 | forbidden |
| 1.010 | V2 (Pd d 73% and O p 23%) | C1 (Cr d 46%, O p 26% and Pd d 22%) | 0.0031, 0.0133, 0.0202 | 0.0008 | 0.0035 | 0.0053 | weak |
| 1.057 | V1 (Pd d 82% and O p 16%) | C3 (Cr d 68% and O p 26%) | 0.0077, 0.0001, 0.0024 | 0.0021 | 0.0000 | 0.0007 | weak |
| 1.112 | V1 (Pd d 82% and O p 16%) | C4 (Cr d 68% and O p 27%) | 0.0000, 0.0006, 0.0000 | 0.0000 | 0.0002 | 0.0000 | forbidden |
| 1.126 | V2 (Pd d 73% and O p 23%) | C2 (Cr d 51%, O p 29% and Pd d 17%) | 0.0000, 0.0055, 0.0009 | 0.0000 | 0.0016 | 0.0003 | weak |
| 1.179 | V1 (Pd d 82% and O p 16%) | C5 (Cr d 68% and O p 28%) | 0.0001, 0.0092, 0.0011 | 0.0000 | 0.0028 | 0.0003 | weak |
| 1.224 | V1 (Pd d 82% and O p 16%) | C6 (Cr d 68% and O p 29%) | 0.0000, 0.0090, 0.0001 | 0.0000 | 0.0029 | 0.0000 | weak |
| 1.263 | V1 (Pd d 82% and O p 16%) | C7 (Cr d 66% and O p 29%) | 0.0002, 0.0007, 0.0106 | 0.0001 | 0.0002 | 0.0035 | weak |
| 1.365 | V2 (Pd d 73% and O p 23%) | C3 (Cr d 68% and O p 26%) | 0.0102, 0.0026, 0.0339 | 0.0037 | 0.0009 | 0.0121 | weak |
| 1.420 | V2 (Pd d 73% and O p 23%) | C4 (Cr d 68% and O p 27%) | 0.0000, 0.0037, 0.0019 | 0.0000 | 0.0014 | 0.0007 | weak |
| 1.487 | V2 (Pd d 73% and O p 23%) | C5 (Cr d 68% and O p 28%) | 0.0034, 0.0024, 0.0000 | 0.0013 | 0.0009 | 0.0000 | weak |

At (0, 0, 0.5):

| ΔE (eV) | From | To | r² along x, y, z (Å²) | f along x | f along y | f along z | Kind |
| --- | --- | --- | --- | --- | --- | --- | --- |
| 0.756 | V1 (Pd d 82% and O p 16%) | C1 (Cr d 48%, O p 28% and Pd d 20%) | 0.0004, 0.0000, 0.0088 | 0.0001 | 0.0000 | 0.0017 | weak |
| 0.818 | V1 (Pd d 82% and O p 16%) | C2 (Cr d 53%, O p 28% and Pd d 14%) | 0.0000, 0.0000, 0.0000 | 0.0000 | 0.0000 | 0.0000 | forbidden |
| 1.062 | V2 (Pd d 74% and O p 23%) | C1 (Cr d 48%, O p 28% and Pd d 20%) | 0.0055, 0.0012, 0.0165 | 0.0015 | 0.0003 | 0.0046 | weak |
| 1.103 | V1 (Pd d 82% and O p 16%) | C3 (Cr d 67% and O p 27%) | 0.0000, 0.0000, 0.0000 | 0.0000 | 0.0000 | 0.0000 | forbidden |
| 1.114 | V1 (Pd d 82% and O p 16%) | C4 (Cr d 68% and O p 27%) | 0.0148, 0.0143, 0.0029 | 0.0043 | 0.0042 | 0.0008 | weak |
| 1.124 | V2 (Pd d 74% and O p 23%) | C2 (Cr d 53%, O p 28% and Pd d 14%) | 0.0000, 0.0000, 0.0000 | 0.0000 | 0.0000 | 0.0000 | forbidden |
| 1.181 | V1 (Pd d 82% and O p 16%) | C5 (Cr d 68% and O p 29%) | 0.0008, 0.0001, 0.0182 | 0.0002 | 0.0000 | 0.0056 | weak |
| 1.220 | V1 (Pd d 82% and O p 16%) | C6 (Cr d 66% and O p 28%) | 0.0000, 0.0000, 0.0000 | 0.0000 | 0.0000 | 0.0000 | forbidden |
| 1.261 | V1 (Pd d 82% and O p 16%) | C7 (Cr d 65% and O p 30%) | 0.0000, 0.0000, 0.0000 | 0.0000 | 0.0000 | 0.0000 | forbidden |
| 1.409 | V2 (Pd d 74% and O p 23%) | C3 (Cr d 67% and O p 27%) | 0.0000, 0.0000, 0.0000 | 0.0000 | 0.0000 | 0.0000 | forbidden |
| 1.420 | V2 (Pd d 74% and O p 23%) | C4 (Cr d 68% and O p 27%) | 0.0019, 0.0003, 0.0141 | 0.0007 | 0.0001 | 0.0053 | weak |
| 1.487 | V2 (Pd d 74% and O p 23%) | C5 (Cr d 68% and O p 29%) | 0.0002, 0.0021, 0.0062 | 0.0001 | 0.0008 | 0.0024 | weak |

At (0.5, 0.333, 0):

| ΔE (eV) | From | To | r² along x, y, z (Å²) | f along x | f along y | f along z | Kind |
| --- | --- | --- | --- | --- | --- | --- | --- |
| 1.259 | V1 (Pd d 78% and O p 18%) | C1 (Cr d 50%, O p 25% and Pd d 19%) | 0.0002, 0.0074, 0.0000 | 0.0001 | 0.0025 | 0.0000 | weak |
| 1.332 | V1 (Pd d 78% and O p 18%) | C2 (Cr d 50%, O p 26% and Pd d 19%) | 0.0080, 0.0005, 0.0192 | 0.0028 | 0.0002 | 0.0067 | weak |
| 1.430 | V2 (Pd d 64% and O p 33%) | C1 (Cr d 50%, O p 25% and Pd d 19%) | 0.0009, 0.0173, 0.0002 | 0.0003 | 0.0065 | 0.0001 | weak |
| 1.503 | V2 (Pd d 64% and O p 33%) | C2 (Cr d 50%, O p 26% and Pd d 19%) | 0.0000, 0.0015, 0.0001 | 0.0000 | 0.0006 | 0.0001 | forbidden |
| 1.532 | V3 (Pd d 72% and O p 23%) | C1 (Cr d 50%, O p 25% and Pd d 19%) | 0.0008, 0.0348, 0.0073 | 0.0003 | 0.0140 | 0.0029 | weak |
| 1.568 | V4 (Pd d 61% and O p 35%) | C1 (Cr d 50%, O p 25% and Pd d 19%) | 0.0000, 0.0040, 0.0001 | 0.0000 | 0.0016 | 0.0000 | weak |
| 1.605 | V3 (Pd d 72% and O p 23%) | C2 (Cr d 50%, O p 26% and Pd d 19%) | 0.0001, 0.0054, 0.0069 | 0.0000 | 0.0023 | 0.0029 | weak |
| 1.641 | V4 (Pd d 61% and O p 35%) | C2 (Cr d 50%, O p 26% and Pd d 19%) | 0.0041, 0.0673, 0.0144 | 0.0018 | 0.0290 | 0.0062 | weak |
| 1.646 | V1 (Pd d 78% and O p 18%) | C3 (Cr d 68% and O p 26%) | 0.0003, 0.0005, 0.0039 | 0.0001 | 0.0002 | 0.0017 | weak |
| 1.681 | V1 (Pd d 78% and O p 18%) | C4 (Cr d 68% and O p 27%) | 0.0027, 0.0198, 0.0458 | 0.0012 | 0.0088 | 0.0202 | weak |
| 1.715 | V1 (Pd d 78% and O p 18%) | C5 (Cr d 68% and O p 27%) | 0.0012, 0.0001, 0.0005 | 0.0006 | 0.0000 | 0.0002 | forbidden |
| 1.755 | V1 (Pd d 78% and O p 18%) | C6 (Cr d 68% and O p 27%) | 0.0009, 0.0139, 0.0020 | 0.0004 | 0.0064 | 0.0009 | weak |

At Γ:

| ΔE (eV) | From | To | r² along x, y, z (Å²) | f along x | f along y | f along z | Kind |
| --- | --- | --- | --- | --- | --- | --- | --- |
| 0.742 | V1 (Pd d 82% and O p 16%) | C1 (Cr d 48%, O p 28% and Pd d 20%) | 0.0008, 0.0000, 0.0058 | 0.0001 | 0.0000 | 0.0011 | weak |
| 0.832 | V1 (Pd d 82% and O p 16%) | C2 (Cr d 53%, O p 29% and Pd d 15%) | 0.0000, 0.0000, 0.0000 | 0.0000 | 0.0000 | 0.0000 | forbidden |
| 1.049 | V2 (Pd d 73% and O p 23%) | C1 (Cr d 48%, O p 28% and Pd d 20%) | 0.0046, 0.0024, 0.0308 | 0.0013 | 0.0006 | 0.0085 | weak |
| 1.091 | V1 (Pd d 82% and O p 16%) | C3 (Cr d 68% and O p 27%) | 0.0090, 0.0064, 0.0111 | 0.0026 | 0.0018 | 0.0032 | weak |
| 1.132 | V1 (Pd d 82% and O p 16%) | C4 (Cr d 66% and O p 28%) | 0.0000, 0.0000, 0.0000 | 0.0000 | 0.0000 | 0.0000 | forbidden |
| 1.139 | V2 (Pd d 73% and O p 23%) | C2 (Cr d 53%, O p 29% and Pd d 15%) | 0.0000, 0.0000, 0.0000 | 0.0000 | 0.0000 | 0.0000 | forbidden |
| 1.176 | V1 (Pd d 82% and O p 16%) | C5 (Cr d 67% and O p 29%) | 0.0000, 0.0000, 0.0000 | 0.0000 | 0.0000 | 0.0000 | forbidden |
| 1.236 | V1 (Pd d 82% and O p 16%) | C6 (Cr d 67% and O p 29%) | 0.0000, 0.0292, 0.0002 | 0.0000 | 0.0095 | 0.0001 | weak |
| 1.243 | V1 (Pd d 82% and O p 16%) | C7 (Cr d 66% and O p 28%) | 0.0000, 0.0000, 0.0000 | 0.0000 | 0.0000 | 0.0000 | forbidden |
| 1.398 | V2 (Pd d 73% and O p 23%) | C3 (Cr d 68% and O p 27%) | 0.0025, 0.0009, 0.0122 | 0.0009 | 0.0003 | 0.0045 | weak |
| 1.439 | V2 (Pd d 73% and O p 23%) | C4 (Cr d 66% and O p 28%) | 0.0000, 0.0000, 0.0000 | 0.0000 | 0.0000 | 0.0000 | forbidden |
| 1.483 | V2 (Pd d 73% and O p 23%) | C5 (Cr d 67% and O p 29%) | 0.0000, 0.0000, 0.0000 | 0.0000 | 0.0000 | 0.0000 | forbidden |

The lowest transition, at (0, 0.333, 0), goes from Pd d 82% and O p 16% to Cr d 46%, O p 26% and Pd d 22%. It is forbidden. The lowest allowed one at the points listed lies 1.068 eV higher, at (0, 0.333, 0).

#### The spectrum

These are rows of VASP's imaginary part, every 0.1 eV and then every 0.5, on the 5×3×2 mesh, from just under the gap, before any shift.

```
  frequency dependent IMAGINARY DIELECTRIC FUNCTION (independent particle, no local field effects) density-density
     E(ev)      X         Y         Z        XY        YZ        ZX
    0.500000    0.000000    0.000000    0.000000    0.000000    0.000000    0.000000
    0.600000    0.000000    0.000000    0.000000    0.000000    0.000000    0.000000
    0.700000    0.000000    0.000000    0.000000    0.000000    0.000000    0.000000
    0.800000    0.003433    0.002316    0.010938   -0.000862    0.003077   -0.001338
    0.900000    0.005474    0.005153    0.013396    0.000254    0.003594    0.001798
    1.000000    0.006375    0.005686    0.014674    0.001177    0.004372    0.004146
    1.100000    0.034246    0.043642    0.084694    0.018916    0.036643    0.044005
    1.200000    0.053490    0.065438    0.086264    0.017545    0.024248    0.049930
    1.300000    0.093421    0.194809    0.231628    0.031027    0.090278    0.113558
    1.400000    0.044585    0.185677    0.209534    0.030812    0.088150    0.065450
    1.500000    0.072791    0.267941    0.275248    0.063654    0.161811    0.074241
    1.600000    0.377356    1.614004    0.579673    0.449215    0.385510    0.321410
    1.700000    0.185253    1.478995    0.696104    0.053456    0.002697    0.240976
    1.800000    0.130062    0.427964    0.176403   -0.055878    0.019087    0.086401
    1.900000    0.054891    0.230695    0.078269    0.042482    0.050429    0.041678
    2.000000    0.142793    0.667172    0.413287    0.081491    0.260362    0.084226
    2.100000    0.266008    4.851475    1.151692    0.079443    0.921473    0.226157
    2.200000    0.195509    2.336155    0.812539    0.112643    0.253471    0.194099
    2.300000    0.084232    1.457503    0.630060   -0.147699   -0.429328    0.163508
    2.400000    0.165585    0.936003    0.553718    0.119736   -0.246000   -0.050282
    2.500000    0.418586    0.760967    0.716586    0.211127    0.118252    0.186497
    2.600000    0.495372    2.377441    3.441317    0.290588    0.952878    0.161806
    2.700000    0.533993    2.445804    1.745930    0.466421    0.329627    0.067838
    2.800000    0.487365    1.781619    2.758795    0.148025    0.431731    0.198322
    2.900000    0.980351    2.668877    3.554225    0.559629    0.328476    0.977122
    3.000000    1.102220    4.739343    1.939130    0.250496   -1.585300    0.681881
    3.100000    4.334617    2.086945    1.889250    0.557235    0.034635    2.063196
    3.200000    2.135703    1.500115    0.898063   -0.136188    0.184224    0.289096
    3.300000    2.204495    2.516615    1.617821   -0.165142    0.349677    0.642148
    3.400000    2.447232    3.476785    2.441176    0.247741   -0.039255   -0.382276
    3.500000    2.085470    2.621489    5.148959    0.078950    1.079760    1.178084
    3.600000    5.792890    2.925092    6.954540   -1.717759    0.804108   -0.015230
    3.700000    4.828133    3.118497    6.653246   -1.112767   -0.040407   -1.230197
    3.800000    3.923006    3.517934    7.039500   -0.072761    1.001448   -1.948244
    3.900000    3.622980    4.811754    5.533663    0.770194   -0.047280    0.251276
    4.000000    2.637873    2.511033    3.414030    0.466105    0.179790    0.070396
    4.100000    3.523338    2.389329    2.948787   -0.394072   -0.324614    0.148083
    4.200000    3.268471    1.816784    4.453103   -0.481747   -0.579007    0.715013
    4.300000    4.165138    2.894119    3.903386   -0.282934    0.019305    1.440189
    4.400000    3.934319    1.901394    3.082709    0.100786   -0.028604    0.862565
    4.500000    3.062270    2.765350    3.027142    0.111218    0.160869   -0.036291
    4.600000    2.954753    2.115524    4.201761    0.287094   -0.698109   -0.638547
    4.700000    2.897034    2.065619    3.114077    0.105779    0.167673   -0.121874
    4.800000    3.820880    2.737424    3.743323    0.505156    0.885908    0.136187
    4.900000    4.087697    2.609676    4.899555    0.532627    1.202188    0.066102
    5.000000    3.164794    2.149496    3.623928   -0.075604    0.640035   -0.185876
    5.100000    2.875722    2.009304    3.433094   -0.529146    0.131650    0.010509
    5.200000    2.434364    2.273102    1.844742    0.054720   -0.128437    0.473006
    5.300000    3.149215    3.018873    2.891955   -0.271939    0.109816   -0.210507
    5.400000    2.826945    3.579374    2.857104   -0.251369    0.365134   -0.074173
    5.500000    2.789534    3.337531    3.703287   -0.306265    0.670060   -0.449210
    5.600000    3.521703    3.533264    3.171232   -0.706303    0.417045   -0.401924
    5.700000    3.315641    4.292443    3.215534   -0.307632    0.041707   -0.267516
    5.800000    3.540423    3.680217    3.538532   -0.154171    0.334212   -0.018321
    5.900000    4.804749    2.975323    5.454251   -0.044507    0.594035   -0.509092
    6.000000    4.086412    3.309959    3.605411    0.162314   -0.152394   -0.372082
    6.100000    2.186852    2.273457    2.701592    0.151028   -0.247873   -0.445693
    6.200000    2.771060    4.005930    2.632374    0.504320   -0.505990   -0.392617
    6.300000    1.952460    5.001490    2.050889   -0.353314   -0.437398   -0.229373
    6.400000    3.540171    3.490870    2.881900   -0.205224    0.125943   -0.555203
    6.500000    3.267007    4.037547    3.724885   -0.379628   -0.622032   -0.052688
    6.600000    4.052512    4.262277    3.777833   -0.238238    0.079570   -1.014190
    6.700000    3.944988    3.580878    4.729873   -0.115521    0.267583   -0.233110
    6.800000    4.989120    4.344588    4.852094   -0.354965   -0.218788   -0.041015
    6.900000    5.973383    5.008208    4.390100   -0.776133   -0.257111    0.605305
    7.000000    4.688095    4.531612    4.594221   -0.652086    0.004320   -0.476514
    7.100000    4.674043    3.393575    4.279125   -0.805581    0.746538    0.021203
    7.200000    3.702208    3.411852    3.544835   -0.299173   -0.113673   -0.322988
    7.300000    3.078385    1.891209    3.349708    0.166687   -0.329819   -0.092459
    7.400000    2.663892    2.176791    3.706857    0.045701   -0.352102   -0.885844
    7.500000    3.417919    2.714560    4.254124   -0.091760   -0.140375   -0.480689
    7.600000    2.705696    3.360918    3.021442   -0.027380    0.340963   -0.322565
    7.700000    2.858435    3.998374    3.742984    0.004727    0.539994   -0.571362
    7.800000    1.859752    2.538084    1.937511    0.013902    0.357879   -0.288411
    7.900000    2.230060    3.305241    2.538708   -0.174418    0.215955   -0.612178
    8.000000    2.089098    1.758636    1.622850   -0.248254   -0.022806   -0.228480
    8.100000    2.112950    1.826037    2.215983    0.059412    0.079164   -0.264690
    8.200000    1.634421    1.763308    1.975272    0.015337   -0.212809    0.088065
    8.300000    1.976768    2.113434    2.435149   -0.098106   -0.351708    0.510269
    8.400000    2.456191    2.869625    1.839770   -0.061528   -0.494845    0.481424
    8.500000    2.468973    3.093877    2.192045   -0.093679   -0.552005    0.451361
    8.600000    2.078737    2.520818    2.919618   -0.220937   -0.456474    0.509545
    8.700000    2.218603    2.232309    2.298577    0.002197   -0.146830    0.480242
    8.800000    1.831513    2.049480    1.700536   -0.159435   -0.008932    0.104770
    8.900000    1.782849    2.069997    1.746695   -0.178233   -0.110943    0.127591
    9.000000    1.627988    1.433712    1.144218   -0.097474    0.039622   -0.031898
    9.100000    1.977012    1.041836    1.417211    0.124330    0.116455    0.734539
    9.200000    1.115045    1.055289    0.947663   -0.034441    0.014014    0.177983
    9.300000    0.836840    1.110390    1.145742    0.056254   -0.227691   -0.075304
    9.400000    0.856691    1.107356    1.009973   -0.016907   -0.084476   -0.001491
    9.500000    1.029284    1.323774    1.074197    0.097194   -0.153393   -0.005455
    9.600000    0.968618    0.966561    0.933485   -0.026109   -0.085381   -0.043489
    9.700000    0.887524    1.196325    0.928654    0.137023   -0.073420   -0.027515
    9.800000    0.926168    1.437402    0.953732    0.106497   -0.123013    0.033356
    9.900000    0.881584    1.236570    0.837726    0.170955   -0.156702    0.021684
   10.000000    1.022140    1.174204    0.897671    0.125502   -0.098726    0.020742
   10.100000    1.129063    1.298906    1.015827    0.148477   -0.188748   -0.096645
   10.200000    1.171997    0.991745    0.968861   -0.030444   -0.075714   -0.001542
   10.300000    1.072655    1.028386    1.090057   -0.079439    0.050745   -0.030493
   10.400000    1.337945    1.014764    1.237333   -0.068244    0.073643    0.073664
   10.500000    1.485861    1.258592    1.393831   -0.070311    0.104975    0.143398
   10.600000    1.553814    1.154772    1.165633   -0.069945    0.044086    0.088046
   10.700000    1.445377    1.134859    1.115808    0.050046    0.095750    0.035355
   11.000000    1.352502    1.200161    1.161571    0.001337    0.017102    0.095963
   11.500000    1.226810    1.121955    1.071826    0.003594    0.012908    0.034131
   12.000000    1.197620    1.243384    1.067596    0.080039    0.027916   -0.021236
   12.500000    1.185493    0.864787    1.039931    0.006957    0.101625    0.046568
   13.000000    1.132675    0.849789    1.028621   -0.029413    0.045626    0.033553
   13.500000    0.924155    0.821472    0.901992   -0.003697    0.013473   -0.035488
   14.000000    0.793072    0.815744    0.946142   -0.019032    0.092291   -0.096338
   14.500000    0.858544    0.905747    0.919773   -0.000776    0.004419   -0.036970
   15.000000    0.861731    0.960274    0.981064    0.058051   -0.004390   -0.034165
   15.500000    0.762182    0.900774    0.809111   -0.007983   -0.006678   -0.001831
   16.000000    0.804872    0.989729    0.908133   -0.026568    0.039454    0.018800
   16.500000    0.764733    0.945127    0.895151   -0.010065    0.008089    0.004802
   17.000000    0.778147    0.788441    0.894152    0.025665    0.032430    0.022251
   17.500000    0.742769    1.168601    0.861883   -0.005492   -0.225471    0.009879
   18.000000    0.730310    0.766893    0.731671    0.009156   -0.052799   -0.025748
   18.500000    0.875473    0.917153    0.881778   -0.006517   -0.059914    0.033432
   19.000000    0.874928    0.900931    0.884206    0.020752   -0.040496    0.014149
   19.500000    0.939251    0.992288    0.995249    0.024226   -0.019602    0.116111
   20.000000    1.463235    1.368479    1.509284    0.119710    0.209058    0.261792
   20.500000    1.527083    1.303161    1.372504   -0.166815    0.067522   -0.112449
   21.000000    1.851001    1.630437    1.410613    0.044335   -0.060904    0.068807
   21.500000    1.814107    1.773254    1.723246    0.118384   -0.005927   -0.178955
   22.000000    2.349865    1.886846    1.973385   -0.091260    0.087378    0.008904
   22.500000    2.237132    2.384140    1.870340    0.180370   -0.070825    0.077457
   23.000000    2.017228    1.995504    1.689723   -0.141431   -0.034481   -0.028273
```

Every transition under 30 eV was moved up by the 1.239 eV that brings the gap to HSE06's, with its dipole kept, and ε₁ was found again. That takes the mean static permittivity from 4.55 to 3.87, with principal values from 3.68 to 4.10.

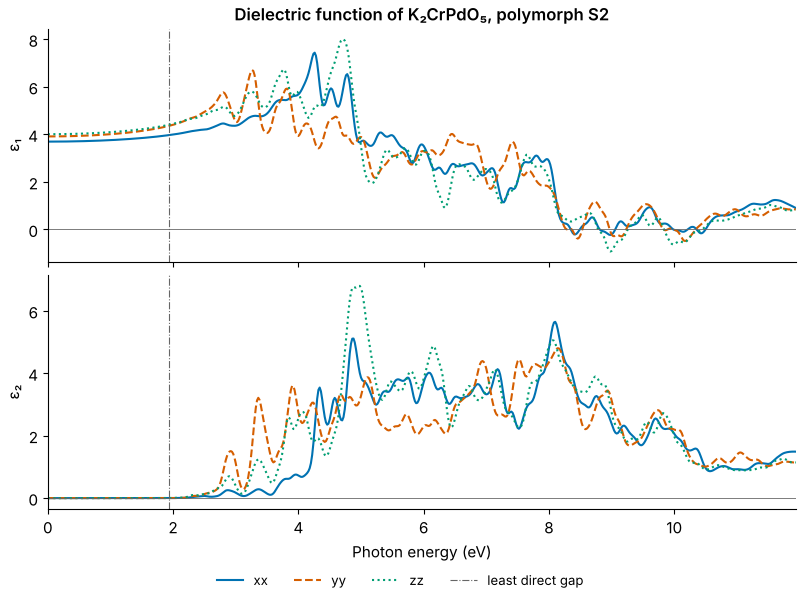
The real (top) and imaginary (bottom) diagonal parts of the dielectric tensor from independent transitions in r²SCAN+rVV10, moved up by 1.24 eV to HSE06's gap, smoothed by 0.05 eV.

The table gives the tensor that results, in the axes above, each value as a mean over 0.02 eV. The complex index is n + ik = √ε, the absorption coefficient is α = 4πk/λ, and the reflectance face on is |(√ε − 1)/(√ε + 1)|². In the table n, k and α are those of the mean of the tensor's diagonal, and R is the mean over its three principal polarisations.

| Energy (eV) | ε₁ xx | ε₁ yy | ε₁ zz | ε₁ xy | ε₁ xz | ε₁ yz | ε₂ xx | ε₂ yy | ε₂ zz | ε₂ xy | ε₂ xz | ε₂ yz | n | k | α (1/µm) | R (%) |
| --- | --- | --- | --- | --- | --- | --- | --- | --- | --- | --- | --- | --- | --- | --- | --- | --- |
| 0.0 | 3.70 | 3.91 | 4.01 | 0.00 | 0.05 | 0.13 | 0.00 | 0.00 | 0.00 | 0.00 | 0.00 | 0.00 | 1.968 | 0.000 | 0.00 | 10.6 |
| 0.5 | 3.71 | 3.94 | 4.03 | 0.00 | 0.06 | 0.13 | 0.00 | 0.00 | 0.00 | 0.00 | 0.00 | 0.00 | 1.973 | 0.000 | 0.00 | 10.7 |
| 1.0 | 3.76 | 4.01 | 4.09 | 0.00 | 0.06 | 0.14 | 0.00 | 0.00 | 0.00 | 0.00 | 0.00 | 0.00 | 1.988 | 0.000 | 0.00 | 10.9 |
| 1.1 | 3.77 | 4.03 | 4.11 | 0.00 | 0.07 | 0.14 | 0.00 | 0.00 | 0.00 | 0.00 | 0.00 | 0.00 | 1.993 | 0.000 | 0.00 | 11.0 |
| 1.2 | 3.79 | 4.05 | 4.13 | 0.00 | 0.07 | 0.14 | 0.00 | 0.00 | 0.00 | 0.00 | 0.00 | 0.00 | 1.998 | 0.000 | 0.00 | 11.1 |
| 1.3 | 3.81 | 4.08 | 4.16 | 0.01 | 0.07 | 0.15 | 0.00 | 0.00 | 0.00 | 0.00 | 0.00 | 0.00 | 2.004 | 0.000 | 0.00 | 11.2 |
| 1.4 | 3.82 | 4.11 | 4.19 | 0.01 | 0.07 | 0.15 | 0.00 | 0.00 | 0.00 | 0.00 | 0.00 | 0.00 | 2.010 | 0.000 | 0.00 | 11.3 |
| 1.5 | 3.85 | 4.15 | 4.22 | 0.01 | 0.08 | 0.16 | 0.00 | 0.00 | 0.00 | 0.00 | 0.00 | 0.00 | 2.017 | 0.000 | 0.00 | 11.4 |
| 1.6 | 3.87 | 4.18 | 4.25 | 0.01 | 0.08 | 0.16 | 0.00 | 0.00 | 0.00 | 0.00 | 0.00 | 0.00 | 2.025 | 0.000 | 0.00 | 11.5 |
| 1.7 | 3.90 | 4.23 | 4.29 | 0.01 | 0.09 | 0.17 | 0.00 | 0.00 | 0.00 | 0.00 | 0.00 | 0.00 | 2.034 | 0.000 | 0.00 | 11.6 |
| 1.8 | 3.92 | 4.28 | 4.33 | 0.02 | 0.09 | 0.17 | 0.00 | 0.00 | 0.00 | 0.00 | 0.00 | 0.00 | 2.044 | 0.000 | 0.00 | 11.8 |
| 1.9 | 3.96 | 4.34 | 4.39 | 0.02 | 0.10 | 0.18 | 0.00 | 0.00 | 0.00 | 0.00 | 0.00 | 0.00 | 2.056 | 0.000 | 0.00 | 11.9 |
| 2.0 | 3.99 | 4.40 | 4.44 | 0.02 | 0.11 | 0.19 | 0.00 | 0.00 | 0.01 | 0.00 | 0.00 | 0.00 | 2.069 | 0.001 | 0.03 | 12.1 |
| 2.1 | 4.03 | 4.48 | 4.51 | 0.03 | 0.12 | 0.21 | 0.01 | 0.00 | 0.01 | 0.00 | 0.00 | 0.00 | 2.083 | 0.002 | 0.04 | 12.3 |
| 2.2 | 4.08 | 4.58 | 4.59 | 0.05 | 0.15 | 0.23 | 0.01 | 0.01 | 0.01 | 0.00 | 0.00 | 0.00 | 2.102 | 0.002 | 0.05 | 12.6 |
| 2.3 | 4.14 | 4.67 | 4.66 | 0.04 | 0.16 | 0.22 | 0.04 | 0.11 | 0.17 | 0.05 | 0.08 | 0.10 | 2.119 | 0.025 | 0.58 | 12.9 |
| 2.4 | 4.17 | 4.78 | 4.72 | 0.04 | 0.16 | 0.24 | 0.05 | 0.07 | 0.07 | 0.02 | 0.04 | 0.01 | 2.135 | 0.016 | 0.38 | 13.1 |
| 2.5 | 4.20 | 4.97 | 4.85 | 0.06 | 0.16 | 0.28 | 0.08 | 0.12 | 0.15 | 0.03 | 0.08 | 0.05 | 2.162 | 0.027 | 0.68 | 13.5 |
| 2.6 | 4.27 | 5.10 | 4.97 | 0.08 | 0.18 | 0.29 | 0.02 | 0.16 | 0.10 | 0.02 | 0.02 | 0.07 | 2.186 | 0.022 | 0.58 | 13.8 |
| 2.7 | 4.35 | 5.37 | 4.95 | 0.11 | 0.17 | 0.30 | 0.05 | 0.27 | 0.36 | 0.04 | 0.10 | 0.14 | 2.212 | 0.051 | 1.41 | 14.2 |
| 2.8 | 4.52 | 6.02 | 5.23 | 0.22 | 0.29 | 0.37 | 0.18 | 0.88 | 0.41 | 0.08 | 0.18 | 0.04 | 2.295 | 0.107 | 3.03 | 15.5 |
| 2.9 | 4.34 | 5.17 | 4.92 | -0.10 | 0.08 | 0.05 | 0.24 | 1.54 | 0.96 | 0.21 | 0.34 | 0.37 | 2.203 | 0.208 | 6.10 | 14.6 |
| 3.0 | 4.33 | 4.15 | 4.70 | -0.18 | -0.04 | 0.04 | 0.14 | 1.12 | 0.26 | 0.03 | 0.10 | 0.17 | 2.099 | 0.121 | 3.66 | 12.9 |
| 3.1 | 4.48 | 5.10 | 5.15 | -0.01 | 0.07 | 0.20 | 0.06 | 0.20 | 0.08 | 0.00 | 0.03 | 0.03 | 2.216 | 0.025 | 0.80 | 14.3 |
| 3.2 | 4.73 | 6.37 | 5.82 | 0.08 | 0.21 | 0.44 | 0.08 | 0.39 | 0.49 | 0.04 | 0.11 | 0.25 | 2.376 | 0.068 | 2.20 | 16.5 |
| 3.3 | 4.78 | 7.10 | 5.79 | 0.09 | 0.22 | 0.59 | 0.23 | 2.37 | 0.93 | 0.22 | 0.20 | 0.37 | 2.439 | 0.241 | 8.07 | 17.8 |
| 3.4 | 4.70 | 4.13 | 5.02 | -0.03 | 0.05 | -0.39 | 0.31 | 3.11 | 1.41 | 0.13 | 0.32 | 0.76 | 2.181 | 0.370 | 12.74 | 16.0 |
| 3.5 | 4.81 | 3.78 | 5.04 | -0.16 | -0.05 | -0.57 | 0.10 | 1.65 | 0.68 | 0.11 | 0.18 | 0.24 | 2.140 | 0.189 | 6.71 | 13.9 |
| 3.6 | 5.23 | 4.63 | 5.87 | 0.17 | 0.08 | 0.07 | 0.06 | 0.65 | 0.11 | 0.06 | -0.05 | -0.13 | 2.291 | 0.059 | 2.16 | 15.4 |
| 3.7 | 5.43 | 5.03 | 6.31 | 0.14 | 0.37 | 0.43 | 0.49 | 2.13 | 1.13 | 0.34 | 0.11 | -0.02 | 2.379 | 0.263 | 9.85 | 17.4 |
| 3.8 | 5.38 | 6.23 | 7.86 | 0.01 | 0.19 | 0.33 | 0.72 | 2.06 | 1.61 | 0.50 | 0.48 | 0.29 | 2.564 | 0.285 | 10.98 | 19.7 |
| 3.9 | 5.75 | 5.41 | 5.16 | 0.11 | 0.26 | -0.08 | 0.78 | 5.30 | 1.64 | 1.17 | -0.02 | -0.12 | 2.394 | 0.537 | 21.24 | 19.8 |
| 4.0 | 5.49 | 3.58 | 5.93 | -0.54 | 0.26 | -0.07 | 0.67 | 2.65 | 3.01 | -0.14 | 0.35 | 0.11 | 2.283 | 0.463 | 18.75 | 17.4 |
| 4.1 | 6.14 | 4.73 | 5.22 | -0.40 | 0.53 | -0.36 | 0.67 | 2.80 | 2.75 | 0.38 | 0.56 | 0.05 | 2.357 | 0.440 | 18.29 | 18.3 |
| 4.2 | 6.76 | 4.45 | 4.61 | -0.53 | 0.29 | -0.53 | 0.87 | 3.15 | 1.63 | 0.38 | 0.50 | -0.65 | 2.331 | 0.404 | 17.20 | 17.7 |
| 4.3 | 7.62 | 3.03 | 5.34 | -0.24 | 0.37 | 0.84 | 4.51 | 3.15 | 2.39 | -0.55 | 2.66 | -0.66 | 2.411 | 0.694 | 30.24 | 21.0 |
| 4.4 | 4.99 | 3.71 | 5.20 | -0.86 | -1.56 | 0.78 | 2.28 | 1.73 | 1.42 | 0.07 | 0.32 | 0.13 | 2.192 | 0.413 | 18.42 | 15.4 |
| 4.5 | 6.01 | 5.17 | 6.60 | -0.62 | -0.81 | 0.70 | 2.10 | 2.21 | 1.45 | -0.21 | 0.49 | 0.18 | 2.465 | 0.390 | 17.77 | 18.9 |
| 4.6 | 4.58 | 4.89 | 6.78 | -0.09 | -0.26 | 0.04 | 3.36 | 2.30 | 1.68 | 0.15 | 0.12 | 0.80 | 2.383 | 0.513 | 23.94 | 19.0 |
| 4.7 | 5.56 | 3.43 | 8.44 | -0.75 | -0.07 | 0.56 | 2.42 | 3.28 | 3.93 | -0.23 | 0.43 | 1.05 | 2.495 | 0.644 | 30.65 | 20.7 |
| 4.8 | 7.57 | 4.26 | 8.43 | -1.31 | -1.21 | 0.26 | 5.12 | 4.62 | 6.13 | -1.97 | -0.10 | 1.07 | 2.769 | 0.956 | 46.49 | 26.0 |
| 4.9 | 3.88 | 3.28 | 4.57 | 0.80 | -1.51 | -0.46 | 5.63 | 3.01 | 6.88 | -1.80 | -0.96 | 1.10 | 2.279 | 1.135 | 56.35 | 24.2 |
| 5.0 | 3.78 | 4.06 | 3.22 | 1.07 | -0.63 | -0.28 | 3.41 | 3.32 | 7.48 | 0.29 | -1.75 | 0.88 | 2.201 | 1.076 | 54.54 | 22.1 |
| 5.1 | 3.25 | 3.14 | 1.85 | 0.65 | 1.20 | -0.72 | 3.48 | 3.78 | 4.89 | 0.06 | -0.58 | 0.38 | 1.955 | 1.036 | 53.53 | 21.7 |
| 5.2 | 3.26 | 1.90 | 1.77 | -0.29 | 0.52 | -0.35 | 2.94 | 3.17 | 4.00 | 0.83 | 0.02 | 0.46 | 1.789 | 0.943 | 49.68 | 18.1 |
| 5.3 | 4.33 | 2.40 | 2.37 | -0.70 | 0.28 | -0.63 | 3.32 | 2.20 | 2.97 | 0.02 | 0.02 | 0.05 | 1.895 | 0.747 | 40.11 | 15.6 |
| 5.4 | 3.76 | 2.62 | 3.73 | -0.08 | 0.49 | -0.26 | 3.35 | 2.15 | 2.84 | -0.54 | 0.08 | -0.12 | 1.967 | 0.706 | 38.65 | 15.3 |
| 5.5 | 4.19 | 3.16 | 2.84 | 0.29 | 0.05 | 0.12 | 3.77 | 2.50 | 4.01 | -0.26 | 1.28 | -0.33 | 2.027 | 0.845 | 47.11 | 17.8 |
| 5.6 | 3.86 | 3.10 | 2.94 | 0.23 | -0.71 | 0.20 | 3.69 | 2.30 | 3.65 | 0.43 | 0.84 | -0.16 | 1.988 | 0.808 | 45.86 | 17.3 |
| 5.7 | 3.71 | 3.38 | 3.89 | 0.09 | -1.45 | 0.16 | 3.94 | 2.87 | 3.60 | -0.01 | -0.02 | 0.17 | 2.086 | 0.832 | 48.06 | 18.8 |
| 5.8 | 2.11 | 2.66 | 2.89 | -0.01 | -1.09 | -0.17 | 3.68 | 2.13 | 3.64 | 0.26 | -0.51 | -0.28 | 1.818 | 0.867 | 50.99 | 16.8 |
| 5.9 | 3.62 | 3.23 | 2.54 | -0.10 | 0.03 | 0.65 | 2.87 | 1.87 | 3.16 | -0.03 | -0.35 | 0.23 | 1.900 | 0.692 | 41.41 | 14.6 |
| 6.0 | 3.62 | 3.43 | 3.37 | 0.13 | -0.19 | 0.58 | 4.02 | 2.47 | 4.12 | 0.05 | -0.42 | 0.55 | 2.053 | 0.861 | 52.35 | 18.2 |
| 6.1 | 3.08 | 3.32 | 3.21 | -0.17 | -0.59 | 0.37 | 4.23 | 1.86 | 4.56 | 0.23 | 0.07 | 0.70 | 1.998 | 0.888 | 54.92 | 18.3 |
| 6.2 | 2.17 | 2.68 | 0.69 | -0.81 | -0.44 | -0.52 | 3.35 | 2.74 | 4.89 | 0.45 | 0.03 | 1.34 | 1.724 | 1.062 | 66.71 | 20.3 |
| 6.3 | 2.21 | 2.97 | 0.54 | -0.33 | -0.18 | -0.71 | 4.34 | 2.22 | 4.71 | -0.62 | -0.35 | 0.33 | 1.749 | 1.073 | 68.53 | 20.8 |
| 6.4 | 2.46 | 4.04 | 1.34 | 0.18 | 0.05 | -0.40 | 2.88 | 1.86 | 2.03 | -0.26 | 0.15 | 0.01 | 1.741 | 0.648 | 42.03 | 13.5 |
| 6.5 | 2.48 | 3.97 | 2.87 | -0.31 | -0.70 | -0.05 | 3.39 | 3.59 | 2.72 | -0.08 | 0.01 | 0.08 | 1.948 | 0.831 | 54.73 | 17.3 |
| 6.6 | 2.65 | 3.81 | 2.50 | -0.28 | -0.86 | 0.05 | 3.43 | 3.44 | 3.26 | -0.41 | 0.10 | 0.62 | 1.937 | 0.872 | 58.33 | 18.0 |
| 6.7 | 2.63 | 3.80 | 2.89 | -0.03 | -0.76 | -0.27 | 3.40 | 3.23 | 3.85 | -0.18 | -0.71 | 0.49 | 1.972 | 0.885 | 60.12 | 18.2 |
| 6.8 | 2.74 | 3.41 | 1.95 | -0.18 | 0.03 | -0.52 | 3.19 | 3.15 | 2.76 | -0.25 | -0.52 | 0.33 | 1.839 | 0.825 | 56.89 | 16.1 |
| 6.9 | 2.21 | 3.09 | 2.31 | -0.05 | 0.23 | -0.43 | 3.79 | 4.92 | 3.13 | -0.01 | -0.37 | 0.33 | 1.901 | 1.038 | 72.60 | 19.8 |
| 7.0 | 2.49 | 1.89 | 2.57 | 0.32 | -0.06 | -0.46 | 3.26 | 4.77 | 3.75 | -0.49 | -0.10 | 0.48 | 1.854 | 1.059 | 75.16 | 20.2 |
| 7.1 | 2.91 | 1.77 | 2.89 | 0.14 | -0.22 | -0.42 | 3.16 | 2.92 | 3.79 | 0.12 | -0.09 | 0.00 | 1.826 | 0.900 | 64.79 | 17.2 |
| 7.2 | 1.73 | 2.85 | 1.35 | 0.24 | -0.53 | -0.85 | 4.47 | 2.26 | 3.47 | -0.05 | 0.24 | 0.01 | 1.718 | 0.988 | 72.13 | 18.9 |
| 7.3 | 0.75 | 2.59 | 1.23 | 0.11 | -0.43 | -0.66 | 2.52 | 2.89 | 2.57 | 0.09 | -0.39 | -0.17 | 1.514 | 0.878 | 64.93 | 16.1 |
| 7.4 | 2.03 | 3.80 | 1.52 | 0.13 | -0.34 | -0.49 | 3.67 | 3.11 | 2.71 | 0.24 | -0.40 | -0.65 | 1.796 | 0.880 | 66.04 | 16.8 |
| 7.5 | 1.88 | 3.17 | 1.91 | -0.70 | -0.26 | -0.30 | 1.93 | 4.66 | 2.23 | 0.12 | -0.32 | -0.45 | 1.741 | 0.844 | 64.18 | 14.8 |
| 7.6 | 2.88 | 1.75 | 2.80 | -0.23 | -0.32 | 0.38 | 2.86 | 3.67 | 2.43 | -0.16 | -0.50 | -0.34 | 1.782 | 0.838 | 64.52 | 16.0 |
| 7.7 | 2.72 | 2.26 | 2.87 | -0.26 | 0.27 | -0.43 | 3.10 | 4.31 | 4.28 | -0.14 | -0.91 | 0.08 | 1.913 | 1.019 | 79.52 | 19.7 |
| 7.8 | 3.65 | 1.67 | 2.66 | -0.12 | -0.62 | -0.17 | 3.37 | 4.40 | 3.80 | -0.03 | -0.37 | 0.00 | 1.917 | 1.007 | 79.61 | 20.0 |
| 7.9 | 2.30 | 1.77 | 2.62 | -0.64 | 0.47 | 0.07 | 3.65 | 4.03 | 3.87 | 0.47 | -0.62 | -0.16 | 1.827 | 1.054 | 84.37 | 20.2 |
| 8.0 | 2.86 | 1.40 | 2.02 | -0.37 | 0.82 | -0.23 | 4.77 | 4.57 | 4.80 | -0.17 | -0.42 | -0.36 | 1.904 | 1.237 | 100.31 | 24.1 |
| 8.1 | 1.22 | 1.42 | 0.89 | -0.34 | -0.04 | 0.01 | 6.56 | 5.23 | 5.41 | -1.25 | 0.30 | -0.49 | 1.875 | 1.530 | 125.58 | 29.0 |
| 8.2 | 0.61 | 0.22 | 0.84 | 0.08 | -0.29 | 0.46 | 4.69 | 4.64 | 4.15 | -0.48 | -0.67 | -0.15 | 1.595 | 1.409 | 117.11 | 26.8 |
| 8.3 | 0.59 | -0.17 | 0.38 | 0.08 | 0.21 | 0.17 | 4.32 | 3.79 | 3.86 | -0.01 | -0.23 | -0.02 | 1.460 | 1.366 | 114.90 | 26.4 |
| 8.4 | -0.61 | -0.25 | 0.23 | 0.62 | -0.24 | -0.52 | 3.39 | 4.26 | 3.40 | -0.57 | -0.48 | 0.23 | 1.319 | 1.396 | 118.89 | 28.2 |
| 8.5 | 0.16 | -0.36 | 0.58 | 0.74 | 0.18 | -0.32 | 2.79 | 2.62 | 3.51 | 0.04 | -0.28 | -0.33 | 1.245 | 1.193 | 102.81 | 24.4 |
| 8.6 | 0.04 | 0.70 | 0.65 | 0.07 | -0.33 | 0.00 | 3.10 | 2.32 | 3.32 | 0.27 | -0.54 | -0.33 | 1.306 | 1.115 | 97.18 | 20.5 |
| 8.7 | 0.74 | 1.11 | 0.48 | 0.03 | 0.35 | 0.34 | 3.20 | 2.61 | 3.56 | 0.19 | -0.84 | -0.28 | 1.414 | 1.105 | 97.40 | 19.4 |
| 8.8 | -0.18 | 1.00 | -0.37 | -0.02 | 0.40 | 0.27 | 3.42 | 3.61 | 3.64 | -0.04 | -0.14 | 0.31 | 1.362 | 1.305 | 116.41 | 25.8 |
| 8.9 | 0.06 | 1.00 | -0.27 | 0.22 | -0.02 | 0.25 | 2.95 | 3.32 | 3.95 | -0.14 | -0.16 | 0.15 | 1.356 | 1.256 | 113.30 | 24.2 |
| 9.0 | -0.20 | -0.34 | -0.96 | -0.05 | 0.22 | 0.01 | 2.38 | 3.14 | 2.64 | -0.09 | -0.73 | 0.35 | 1.064 | 1.278 | 116.60 | 27.6 |
| 9.1 | 0.26 | 0.12 | -0.27 | 0.10 | 0.33 | -0.31 | 1.99 | 2.67 | 2.38 | -0.23 | -0.43 | 0.35 | 1.093 | 1.075 | 99.18 | 20.6 |
| 9.2 | 0.22 | -0.20 | -0.39 | 0.14 | 0.63 | -0.43 | 2.70 | 1.64 | 1.83 | -0.19 | -0.32 | 0.09 | 0.985 | 1.045 | 97.41 | 21.9 |
| 9.3 | 0.21 | 0.39 | 0.33 | 0.28 | 0.64 | -0.32 | 2.06 | 1.54 | 2.03 | -0.01 | -0.55 | 0.00 | 1.053 | 0.893 | 84.15 | 16.2 |
| 9.4 | 0.11 | 0.71 | 0.28 | 0.12 | 0.87 | -0.49 | 1.94 | 1.92 | 1.70 | 0.03 | 0.03 | -0.11 | 1.062 | 0.872 | 83.09 | 18.6 |
| 9.5 | 0.78 | 1.17 | 0.69 | 0.03 | 0.68 | -0.39 | 1.62 | 2.16 | 2.37 | 0.01 | 0.11 | -0.29 | 1.247 | 0.821 | 79.03 | 14.3 |
| 9.6 | 0.90 | 1.06 | -0.20 | 0.17 | 0.65 | -0.24 | 1.95 | 2.42 | 2.30 | 0.11 | 0.10 | -0.28 | 1.201 | 0.925 | 90.01 | 17.9 |
| 9.7 | 0.54 | 0.70 | 0.41 | 0.01 | 0.35 | -0.10 | 2.90 | 2.93 | 1.97 | -0.03 | 0.49 | -0.69 | 1.267 | 1.027 | 100.98 | 18.5 |
| 9.8 | 0.25 | 0.00 | 0.32 | 0.01 | 0.22 | 0.17 | 2.31 | 2.97 | 3.33 | -0.09 | 0.74 | -0.76 | 1.238 | 1.159 | 115.15 | 21.9 |
| 9.9 | 0.27 | 0.07 | 0.02 | 0.06 | 0.22 | 0.38 | 2.14 | 2.03 | 2.39 | 0.07 | 0.15 | 0.05 | 1.074 | 1.016 | 102.00 | 20.0 |
| 10.0 | -0.15 | -0.21 | -0.67 | 0.00 | -0.23 | 0.18 | 2.00 | 2.18 | 1.86 | -0.16 | 0.20 | -0.07 | 0.922 | 1.091 | 110.62 | 24.5 |
| 10.1 | -0.06 | -0.27 | -0.41 | 0.05 | 0.03 | 0.02 | 2.03 | 2.59 | 1.78 | -0.03 | 0.13 | 0.25 | 0.976 | 1.095 | 112.04 | 23.8 |
| 10.2 | -0.04 | -0.49 | -0.55 | 0.20 | 0.11 | 0.09 | 1.44 | 1.37 | 1.23 | -0.12 | -0.10 | 0.00 | 0.719 | 0.935 | 96.70 | 25.2 |
| 10.3 | 0.12 | -0.19 | -0.12 | 0.27 | 0.37 | 0.07 | 1.35 | 1.12 | 1.03 | -0.08 | 0.21 | -0.02 | 0.745 | 0.784 | 81.89 | 20.7 |
| 10.4 | -0.25 | 0.16 | -0.10 | 0.12 | -0.17 | -0.07 | 1.50 | 1.13 | 1.07 | 0.17 | 0.45 | 0.13 | 0.766 | 0.805 | 84.89 | 18.5 |
| 10.5 | -0.02 | 0.47 | 0.16 | 0.11 | -0.25 | -0.18 | 0.85 | 0.95 | 0.85 | -0.03 | 0.07 | -0.05 | 0.745 | 0.595 | 63.27 | 13.8 |
| 10.6 | 0.42 | 0.66 | 0.41 | 0.11 | -0.06 | -0.09 | 0.84 | 1.04 | 0.97 | 0.01 | 0.02 | -0.14 | 0.885 | 0.538 | 57.78 | 8.2 |
| 10.7 | 0.58 | 0.76 | 0.39 | 0.21 | -0.12 | -0.06 | 0.99 | 1.22 | 1.07 | 0.00 | 0.06 | -0.16 | 0.952 | 0.573 | 62.19 | 8.4 |
| 10.8 | 0.62 | 0.57 | 0.42 | 0.05 | -0.07 | 0.04 | 1.11 | 1.18 | 0.99 | 0.02 | -0.05 | -0.14 | 0.936 | 0.583 | 63.84 | 8.5 |
| 10.9 | 0.61 | 0.80 | 0.44 | 0.21 | 0.01 | 0.01 | 0.90 | 1.10 | 0.87 | 0.06 | -0.03 | -0.06 | 0.937 | 0.509 | 56.25 | 7.1 |
| 11.0 | 0.76 | 0.88 | 0.59 | 0.07 | 0.07 | -0.03 | 0.94 | 1.47 | 0.88 | 0.21 | -0.03 | -0.12 | 1.017 | 0.540 | 60.15 | 6.8 |
| 11.1 | 0.85 | 0.49 | 0.66 | 0.02 | 0.02 | 0.01 | 0.91 | 1.37 | 0.90 | 0.12 | 0.04 | -0.15 | 0.979 | 0.541 | 60.81 | 7.0 |
| 11.2 | 1.02 | 0.55 | 0.72 | 0.00 | 0.03 | 0.11 | 0.90 | 1.18 | 0.90 | 0.13 | 0.00 | -0.11 | 1.004 | 0.494 | 56.05 | 6.0 |
| 11.3 | 1.08 | 0.72 | 0.89 | -0.08 | -0.02 | 0.05 | 1.13 | 1.26 | 0.90 | 0.20 | -0.07 | -0.16 | 1.076 | 0.510 | 58.43 | 6.0 |
| 11.4 | 1.06 | 0.51 | 0.86 | -0.19 | 0.08 | 0.23 | 1.11 | 1.14 | 1.00 | 0.02 | -0.03 | -0.12 | 1.039 | 0.519 | 60.00 | 7.0 |
| 11.5 | 1.10 | 0.77 | 1.05 | -0.11 | 0.08 | 0.23 | 1.03 | 1.02 | 0.97 | -0.04 | 0.00 | 0.06 | 1.090 | 0.462 | 53.89 | 5.3 |
| 11.6 | 1.28 | 0.82 | 0.98 | -0.04 | 0.13 | 0.15 | 1.28 | 1.13 | 1.25 | -0.10 | 0.06 | 0.02 | 1.145 | 0.533 | 62.70 | 6.5 |
| 11.7 | 1.28 | 0.94 | 1.00 | 0.02 | 0.11 | 0.12 | 1.35 | 1.13 | 1.23 | -0.05 | 0.09 | 0.06 | 1.164 | 0.531 | 63.03 | 6.4 |
| 11.8 | 1.08 | 0.84 | 0.77 | 0.01 | 0.01 | 0.08 | 1.48 | 1.17 | 1.22 | -0.08 | 0.14 | -0.01 | 1.110 | 0.581 | 69.44 | 7.3 |
| 11.9 | 1.01 | 0.86 | 0.87 | 0.07 | -0.01 | 0.12 | 1.51 | 1.12 | 1.09 | -0.01 | 0.03 | 0.12 | 1.108 | 0.559 | 67.37 | 6.9 |
| 12.0 | 0.84 | 0.89 | 0.84 | -0.07 | 0.02 | 0.04 | 1.38 | 1.16 | 1.14 | -0.03 | 0.14 | 0.10 | 1.085 | 0.567 | 68.92 | 7.0 |
| 12.5 | 0.76 | 0.90 | 0.86 | 0.04 | 0.01 | 0.04 | 1.30 | 1.20 | 1.11 | -0.02 | 0.03 | 0.01 | 1.075 | 0.560 | 71.00 | 7.0 |
| 13.0 | 0.90 | 0.93 | 0.90 | 0.07 | -0.03 | 0.04 | 1.12 | 1.17 | 0.99 | -0.06 | -0.01 | 0.02 | 1.080 | 0.506 | 66.65 | 5.7 |
| 13.5 | 0.80 | 0.65 | 0.89 | 0.02 | 0.02 | 0.05 | 1.31 | 1.06 | 1.10 | 0.05 | 0.03 | -0.01 | 1.043 | 0.554 | 75.87 | 7.0 |
| 14.0 | 0.90 | 0.87 | 0.96 | 0.02 | 0.00 | -0.01 | 1.27 | 0.89 | 0.99 | 0.07 | 0.01 | 0.03 | 1.072 | 0.488 | 69.28 | 5.4 |
| 14.5 | 0.68 | 0.98 | 0.97 | -0.02 | -0.03 | -0.01 | 0.97 | 0.80 | 1.09 | -0.01 | -0.03 | 0.00 | 1.043 | 0.458 | 67.31 | 5.0 |
| 15.0 | 0.82 | 1.11 | 0.92 | -0.01 | 0.00 | 0.00 | 0.96 | 0.97 | 0.97 | -0.03 | -0.05 | 0.02 | 1.074 | 0.450 | 68.38 | 4.7 |
| 15.5 | 1.00 | 1.08 | 1.03 | 0.03 | 0.02 | -0.05 | 0.91 | 0.96 | 1.00 | -0.05 | -0.03 | 0.06 | 1.107 | 0.433 | 68.02 | 4.3 |
| 16.0 | 0.91 | 1.09 | 0.96 | 0.00 | 0.05 | -0.05 | 0.93 | 0.88 | 1.00 | 0.05 | 0.03 | -0.02 | 1.084 | 0.433 | 70.15 | 4.3 |
| 16.5 | 0.88 | 1.10 | 0.95 | -0.04 | -0.01 | -0.01 | 0.82 | 0.93 | 0.90 | -0.03 | -0.05 | 0.07 | 1.070 | 0.412 | 68.88 | 3.9 |
| 17.0 | 1.05 | 1.22 | 1.06 | 0.03 | 0.08 | -0.05 | 0.80 | 1.03 | 0.96 | -0.01 | 0.01 | 0.05 | 1.131 | 0.409 | 70.50 | 3.9 |
| 17.5 | 1.03 | 1.02 | 0.97 | 0.08 | 0.04 | -0.02 | 0.81 | 0.97 | 0.92 | 0.03 | -0.04 | 0.00 | 1.085 | 0.415 | 73.68 | 4.0 |
| 18.0 | 1.07 | 1.11 | 1.06 | 0.00 | 0.06 | -0.09 | 0.75 | 0.84 | 0.81 | 0.02 | -0.01 | 0.01 | 1.103 | 0.364 | 66.33 | 3.2 |
| 18.5 | 1.16 | 1.05 | 0.95 | 0.03 | -0.01 | -0.07 | 0.77 | 1.07 | 0.76 | 0.01 | 0.03 | -0.10 | 1.099 | 0.395 | 74.11 | 3.7 |
| 19.0 | 1.23 | 1.08 | 1.11 | 0.03 | 0.04 | 0.07 | 0.76 | 0.81 | 0.73 | 0.00 | -0.01 | -0.08 | 1.123 | 0.343 | 66.01 | 2.9 |
| 19.5 | 1.39 | 1.30 | 1.37 | 0.00 | 0.06 | 0.06 | 0.81 | 0.86 | 0.78 | 0.03 | 0.04 | -0.01 | 1.212 | 0.335 | 66.30 | 3.2 |
| 20.0 | 1.40 | 1.31 | 1.42 | 0.02 | 0.07 | 0.04 | 0.89 | 0.92 | 0.87 | 0.03 | 0.01 | 0.01 | 1.228 | 0.363 | 73.68 | 3.6 |
| 20.5 | 1.50 | 1.44 | 1.47 | 0.01 | 0.07 | -0.01 | 0.94 | 0.86 | 0.94 | 0.02 | 0.07 | -0.05 | 1.265 | 0.362 | 75.14 | 3.8 |
| 21.0 | 1.72 | 1.56 | 1.61 | 0.00 | -0.02 | -0.05 | 1.12 | 1.18 | 1.14 | 0.08 | 0.04 | -0.07 | 1.346 | 0.426 | 90.68 | 5.3 |
| 21.5 | 1.37 | 1.46 | 1.43 | 0.10 | 0.05 | 0.40 | 1.61 | 1.73 | 1.39 | -0.18 | 0.05 | 0.11 | 1.331 | 0.593 | 129.19 | 8.2 |
| 22.0 | 1.48 | 1.19 | 1.28 | 0.19 | -0.11 | -0.02 | 1.76 | 1.77 | 1.30 | -0.02 | -0.01 | 0.01 | 1.303 | 0.618 | 137.83 | 8.4 |
| 22.5 | 1.07 | 1.15 | 1.37 | 0.07 | 0.01 | -0.12 | 1.80 | 1.84 | 1.78 | -0.19 | 0.06 | 0.10 | 1.297 | 0.697 | 159.04 | 10.0 |
| 23.0 | 1.03 | 0.86 | 1.19 | -0.08 | 0.11 | 0.04 | 2.15 | 1.98 | 2.03 | 0.11 | 0.03 | -0.26 | 1.289 | 0.796 | 185.64 | 12.2 |
| 23.5 | 0.41 | 0.68 | 0.40 | 0.02 | 0.02 | -0.05 | 2.02 | 1.92 | 1.84 | 0.18 | -0.05 | -0.07 | 1.114 | 0.864 | 205.75 | 14.6 |
| 24.0 | 0.52 | 0.42 | 0.79 | -0.10 | -0.07 | 0.03 | 1.87 | 2.19 | 1.95 | -0.04 | 0.12 | -0.09 | 1.154 | 0.869 | 211.46 | 14.5 |
| 24.5 | -0.20 | -0.21 | 0.25 | 0.18 | -0.16 | 0.03 | 1.88 | 1.98 | 1.92 | -0.05 | 0.05 | 0.22 | 0.968 | 0.997 | 247.50 | 20.6 |

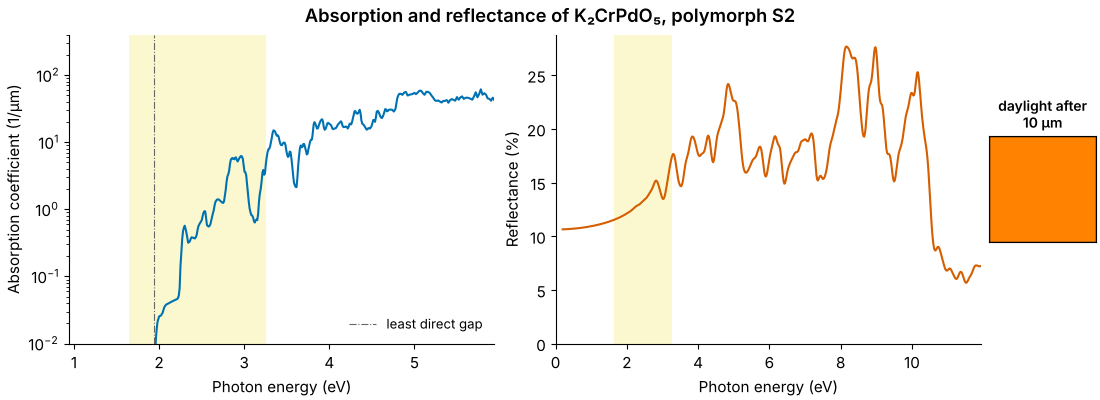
The absorption coefficient of the mean permittivity (left), and the reflectance face on as a mean over polarisations, smoothed by 0.05 eV (middle), moved up by 1.24 eV to HSE06's gap. Yellow marks the visible range. The square is the colour of daylight after 10 µm of the crystal, with no loss to reflection.

Daylight that has passed 10 µm of the crystal has the CIELAB coordinates L* 68, a* 44, b* 115, which is orange. With no shift it has L* 0, a* 2, b* 0, which is black. Daylight and the eye are the CIE's standards, D65 and the observer of 1931.

These are the most prominent peaks of the mean ε₂ between bands below 12 eV, after smoothing by 0.1 eV. The shares are those of the transitions within 0.25 eV of each, by the shells on which they start and end.

| Energy (eV) | ε₂ | Largest shares |
| --- | --- | --- |
| 3.38 | 1.25 | Pd d → Cr d 38%, Pd d → O p 20% and O p → Cr d 15% |
| 4.92 | 4.68 | O p → Cr d 37%, O p → O p 18% and Pd d → Cr d 12% |
| 6.14 | 3.53 | O p → Cr d 30%, O p → O p 20% and O p → Pd d 12% |
| 6.98 | 3.63 | O p → Cr d 31%, O p → O p 22% and O p → Pd d 10% |
| 8.10 | 4.81 | O p → Cr d 35% and O p → O p 21% |
| 9.76 | 2.47 | O p → Cr d 22%, O p → O p 16% and Cr d → Cr d 12% |

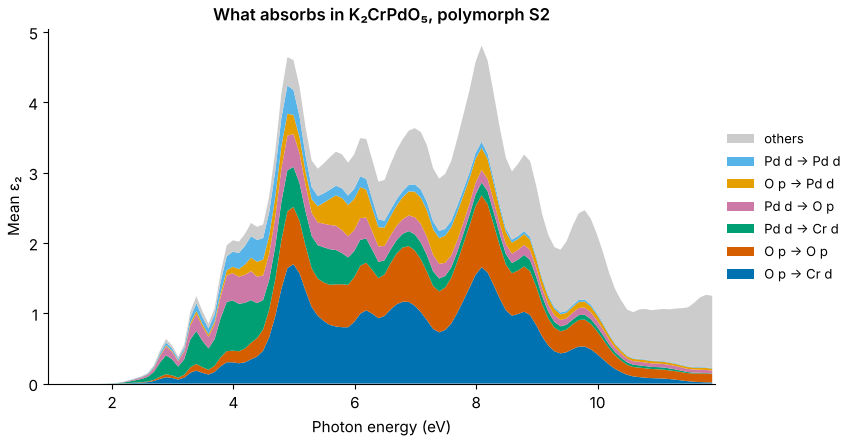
The mean ε₂, moved up by 1.24 eV to HSE06's gap, smoothed by 0.1 eV and split by the shells on which its transitions start and end. The shares are those at the coarser mesh's points, by the states' weights in the atoms' spheres.

#### Energy loss and films

A fast electron loses energy in proportion to −Im(1/ε), which peaks at a plasmon, where ε₁ passes through zero. A peak at which ε₁ stays far from zero comes from transitions between bands, and the main plasmon can lie above the range shown. Local fields, which are left out, move such peaks, and transitions above 30 eV count here only by their static part.

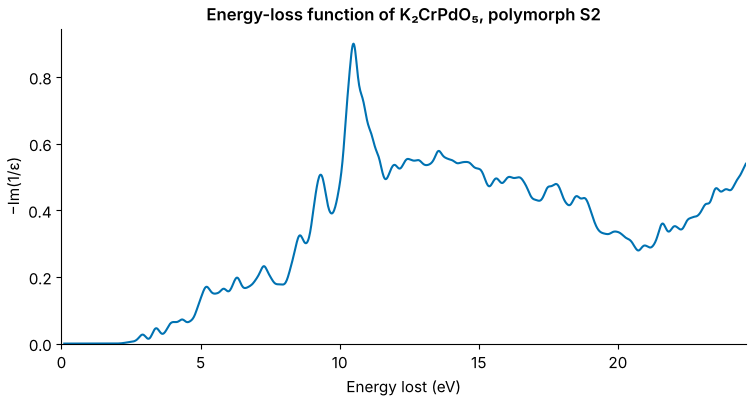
The loss function of the mean permittivity, as fast electrons would see it at small angles, moved up by 1.24 eV to HSE06's gap, smoothed by 0.1 eV.

| Peak (eV) | −Im(1/ε) | ε₁ there | ε₂ there |
| --- | --- | --- | --- |
| 9.32 | 0.51 | 0.34 | 1.90 |
| 10.50 | 0.90 | 0.20 | 0.89 |

A free-standing film of thickness d passes the share |(1 − r²) e^(iδ) / (1 − r² e^(2iδ))|² of the light, with r = (√ε − 1)/(√ε + 1) and δ = 2π √ε d/λ. The table gives it in %, for the mean permittivity.

| Wavelength (nm) | 50 nm | 200 nm | 1000 nm |
| --- | --- | --- | --- |
| 193 | 9.8 | 0.0 | 0.0 |
| 248 | 5.0 | 0.0 | 0.0 |
| 355 | 45.2 | 14.7 | 0.0 |
| 405 | 56.2 | 69.7 | 24.7 |
| 486 | 57.1 | 66.5 | 38.6 |
| 589 | 65.8 | 62.1 | 91.9 |
| 656 | 70.1 | 76.2 | 75.0 |
| 1064 | 85.3 | 78.2 | 78.4 |
| 1550 | 92.3 | 64.8 | 65.4 |
| 2500 | 96.9 | 72.7 | 66.4 |

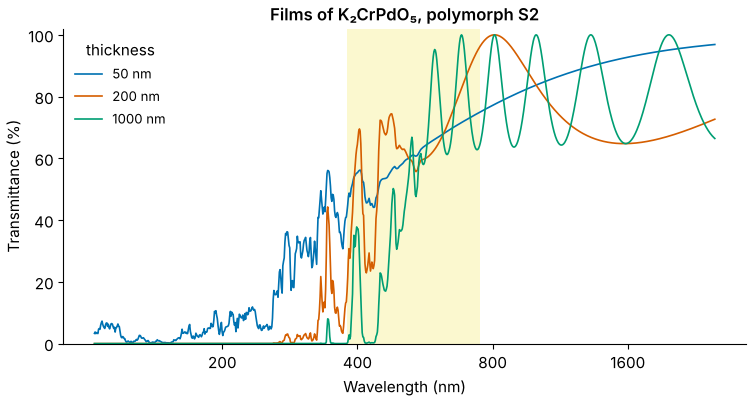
The transmittance of free-standing films of fine grains, with their interference fringes, moved up by 1.24 eV to HSE06's gap. Yellow marks the visible range.

#### Refractive index

Under the gap the principal indices are the roots of the tensor's eigenvalues, and the birefringence is the greatest less the least. The lattice's part, which lowers the index in the infrared, is left out.

| Wavelength (nm) | Least | Middle | Greatest | Mean | Birefringence |
| --- | --- | --- | --- | --- | --- |
| 1064 | 1.941 | 1.986 | 2.060 | 1.996 | 0.119 |
| 1550 | 1.929 | 1.970 | 2.041 | 1.980 | 0.112 |
| 2500 | 1.923 | 1.962 | 2.031 | 1.972 | 0.109 |
| 5000 | 1.920 | 1.958 | 2.027 | 1.969 | 0.107 |

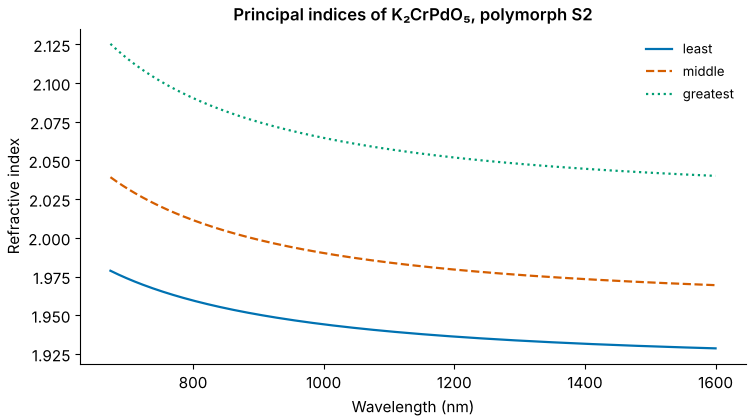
The three principal refractive indices where the crystal doesn't absorb by direct transitions, moved up by 1.24 eV to HSE06's gap. The lattice's part is left out.

Up to 1.46 eV the mean permittivity fits Sellmeier's form n² = 2.5151 + 1.3573 λ²/(λ² − 0.08655), with λ in µm, and misses by 3.5e-05 as a root mean square. From it come the group index, n − λ dn/dλ, and the dispersion of the group velocity, λ³/(2πc²) d²n/dλ². The lattice's part, which turns the dispersion negative in the infrared, is left out.

| Wavelength (nm) | Index | Group index | Dispersion (fs²/mm) |
| --- | --- | --- | --- |
| 1064 | 1.996 | 2.057 | 379 |
| 1550 | 1.981 | 2.007 | 229 |
| 2500 | 1.973 | 1.982 | 132 |

#### Excitons

The gap is indirect, so this is the exciton between the two band edges, and not the one that light makes directly. The band structure's run gave the edges' curvatures along x, y and z, as inverse masses in units of the free electron's: 1.921, 0.021, 0.010 for holes and 0.042, 0.152, 0.152 for electrons. Their means are 0.651 and 0.115, so the reduced mass is μ = 1/(0.651 + 0.115) = 1.305. With the electronic permittivity ε = 3.87, the hydrogen model binds an exciton by 13.606 eV × μ/ε² = 1185 meV, at a radius of 0.529 Å × ε/μ = 1.6 Å. That radius is under 8 Å, the least at which the model is trusted here, so the number only says that the exciton is tightly bound.

#### As a solar absorber

A film of thickness d with a mirror behind it absorbs the share 1 − exp(−2αd) of each energy in the standard spectrum AM1.5G (ASTM G173, 1000 W/m²), which gives its short-circuit current J. Its dark current is taken as the emission of a perfect absorber with its gap of 1.9050 eV, without spin–orbit coupling, at 300 K: J₀ = 2πq (kT)³ (x² + 2x + 2) exp(−x)/(h³c²) = 1.52e-26 mA/cm², with q the electron's charge and x the gap over kT. So a weak edge lowers the current, and isn't allowed to raise the open-circuit voltage, V = kT ln(J/J₀ + 1)/q. The efficiency is the greatest power on the diode's curve, J × V × the fill factor, over the sunlight's. All the sunlight above the gap would give 16.8 mA/cm² and 24.9%, which is Shockley and Queisser's limit. Defects, reflection and transport are left out.

| Thickness (nm) | J (mA/cm²) | Share of the light above the gap (%) | V (V) | Fill factor | Efficiency (%) |
| --- | --- | --- | --- | --- | --- |
| 50 | 1.68 | 10 | 1.550 | 0.916 | 2.4 |
| 100 | 2.73 | 16 | 1.563 | 0.917 | 3.9 |
| 200 | 4.08 | 24 | 1.573 | 0.917 | 5.9 |
| 500 | 6.22 | 37 | 1.584 | 0.918 | 9.0 |
| 1000 | 8.03 | 48 | 1.591 | 0.918 | 11.7 |
| 2000 | 9.71 | 58 | 1.596 | 0.918 | 14.2 |
| 5000 | 11.42 | 68 | 1.600 | 0.918 | 16.8 |

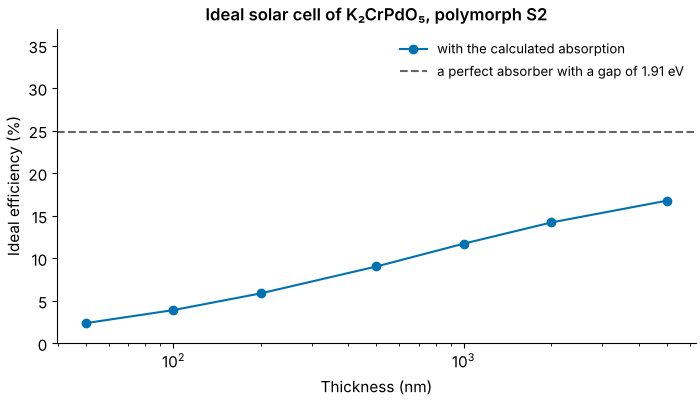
An ideal solar cell's efficiency against the film's thickness, with two passes of the light and a perfect absorber's dark current.

#### Error bars

Each value was found again from the coarser mesh's spectrum, and with the gap raised by its own error bar. Its error bar is the root of the sum of the two changes' squares. That covers the sampling of the Brillouin zone alone. The last column has each value with r²SCAN+rVV10's own gap, and so shows how much it hangs on the functional. Neither covers excitons, local fields or the lattice's motion.

|  | Finer mesh | Coarser mesh | Gap raised by its error bar | ± | With no shift |
| --- | --- | --- | --- | --- | --- |
| Mean electronic permittivity after the shift | 3.872 | 3.870 | 3.871 | 0.003 | 4.555 |
| Least principal permittivity | 3.683 | 3.679 | 3.682 | 0.004 | 4.248 |
| Greatest principal permittivity | 4.104 | 4.102 | 4.102 | 0.003 | 4.906 |
| Mean index at 1064 nm | 1.9956 | 1.9951 | 1.9951 | 0.0007 | – |
| Birefringence at 1064 nm without local fields | 0.1186 | 0.1196 | 0.1185 | 0.0010 | – |
| Energy at which absorption first reaches 1 per µm (eV) | 2.644 | 2.519 | 2.647 | 0.125 | 1.542 |
| Absorption 0.5 eV above the least direct gap (1/µm) | 0.41 | 0.56 | 0.42 | 0.16 | 0.19 |
| Absorption 1 eV above the least direct gap (1/µm) | 5.73 | 6.84 | 5.73 | 1.11 | 3.21 |
| Ideal solar efficiency of a 500 nm film (%) | 9.04 | 9.48 | 9.01 | 0.44 | 10.33 |
| Ideal solar efficiency of a 2 µm film (%) | 14.21 | 15.29 | 14.17 | 1.08 | 14.62 |
| Solar limit of a perfect absorber with the same gap (%) | 24.90 | 24.90 | 24.81 | 0.09 | 22.08 |
| Reflectance at 589 nm (%) | 12.34 | 12.34 | 12.32 | 0.01 | 19.24 |

The error bar of HSE06's gaps is the 0.0043 eV between its two meshes, and covers the mesh alone.

#### Limits

The shift rests on HSE06. Another hybrid can give another gap, which the error bars don't cover.

The exciton's radius is too small for the hydrogen model, so its binding is only a rough size.

Local fields differ between the axes, so they can change the birefringence by far more than its error bar here. A self-consistent response to a field includes them, and this spectrum doesn't.

HSE06's gap may not have fully settled, since a run with more cycles gives a slightly different one. The error bars don't cover that.





Further known sources of error: the limited number of empty bands; the electrons' incomplete convergence.

## Carrier masses of K2CrPdO5 (S2)

The bands are VASP's, in r²SCAN, with a Hubbard U where the polymorph has one.

The values are those of state S2, which stands for the polymorph.

### The bands

The cell, in Å, is the one relaxed in r²SCAN+rVV10, with 36 atoms. Tensors below are in its Cartesian frame, directions in square brackets are the nearest short multiples of its vectors, within 8°, and k-points are fractions of its reciprocal vectors.

```
    5.5203    -0.0002    -0.0101
    0.4567     8.2999     0.0059
    1.1065     2.3686    13.1518
```

The density was found in r²SCAN without spin–orbit coupling, in VASP, with plane waves to 500 eV on a 5×3×2 mesh. rVV10, which serves the forces, is left out.

VASP printed these iterations, with the energy, its change and the residuals:

```
       N       E                     dE             d eps       ncg     rms          rms(c)
DAV:   1    -0.405834814631E+03   -0.40583E+03   -0.89149E+00 10696   0.442E+01    0.141E+01
DAV:   2    -0.411165261079E+03   -0.53304E+01   -0.13680E+01 11432   0.792E+01    0.312E+01
DAV:   3    -0.402788687880E+03    0.83766E+01   -0.10142E+01 10448   0.708E+01    0.426E+00
DAV:   4    -0.402886214108E+03   -0.97526E-01   -0.17621E+00 11632   0.911E+00    0.295E+00
DAV:   5    -0.402835756145E+03    0.50458E-01   -0.21988E-01 11496   0.592E+00    0.216E+00
DAV:   6    -0.402785628774E+03    0.50127E-01   -0.78167E-02 11672   0.482E+00    0.914E-01
DAV:   7    -0.402782804274E+03    0.28245E-02   -0.45806E-02 12088   0.214E+00    0.634E-01
DAV:   8    -0.402782884654E+03   -0.80380E-04   -0.98124E-03 10984   0.832E-01    0.501E-01
DAV:   9    -0.402782439084E+03    0.44557E-03   -0.20704E-03 10968   0.351E-01    0.182E-01
DAV:  10    -0.402782290049E+03    0.14903E-03   -0.11300E-03  9136   0.535E-01    0.948E-02
DAV:  11    -0.402782333270E+03   -0.43221E-04   -0.20860E-04  5280   0.124E-01    0.621E-02
DAV:  12    -0.402782287674E+03    0.45596E-04   -0.94599E-05  4536   0.199E-01    0.210E-02
DAV:  13    -0.402782285642E+03    0.20317E-05   -0.53803E-05  4144   0.847E-02
   1 F= -.40278229E+03 E0= -.40278229E+03  d E =-.540463E-45
```

Transport needs the bands' slopes within a few kT of each edge, which a uniform mesh smooths over where a valley is narrow. So the levels were found on an 8×6×4 mesh, and its spacing was then halved, up to three times, wherever a band bends sharply near an edge. That gave 232 distinct k-points, 100 of them on the uniform mesh. 4 valence and 11 conduction bands come within 1.2 eV of the edges, and BoltzTraP2 fitted each by a Fourier series that reaches 97 Å in real space. The density, the levels and the fit took 8737 s on 16 CPUs (Intel Xeon).

These are the levels in eV that VASP returned at the 160 k-points that come nearest to either edge, with the nearest first. V1 is the highest valence level and C1 the lowest conduction level.

| k | V3 | V2 | V1 | C1 | C2 | C3 |
| --- | --- | --- | --- | --- | --- | --- |
| (0, 0, 0.5) | 2.1339 | 2.8458 | 3.1505 | 3.9043 | 3.9668 | 4.2504 |
| (0, 0, 0.375) | 2.1328 | 2.8456 | 3.1504 | 3.9019 | 3.9689 | 4.2467 |
| (0, 0.083, 0.5) | 2.1339 | 2.8453 | 3.1502 | 3.9010 | 3.9642 | 4.2467 |
| (0, 0, 0.25) | 2.1301 | 2.8448 | 3.1501 | 3.8968 | 3.9733 | 4.2418 |
| (0, 0.083, −0.375) | 2.1327 | 2.8452 | 3.1501 | 3.8974 | 3.9685 | 4.2418 |
| (0, 0.083, 0.375) | 2.1330 | 2.8449 | 3.1500 | 3.8998 | 3.9644 | 4.2450 |
| (0, 0, 0.125) | 2.1273 | 2.8441 | 3.1498 | 3.8921 | 3.9772 | 4.2385 |
| (0, 0.083, −0.25) | 2.1300 | 2.8445 | 3.1498 | 3.8918 | 3.9739 | 4.2366 |
| (0, 0.083, 0.25) | 2.1304 | 2.8441 | 3.1497 | 3.8946 | 3.9687 | 4.2400 |
| (0, 0, 0) | 2.1261 | 2.8437 | 3.1496 | 3.8903 | 3.9787 | 4.2373 |
| (0, 0.083, 0.125) | 2.1277 | 2.8434 | 3.1494 | 3.8892 | 3.9740 | 4.2359 |
| (0, 0.083, −0.125) | 2.1275 | 2.8438 | 3.1494 | 3.8876 | 3.9774 | 4.2338 |
| (0, 0.083, 0) | 2.1265 | 2.8433 | 3.1493 | 3.8866 | 3.9774 | 4.2336 |
| (0, 0.167, 0.5) | 2.1349 | 2.8439 | 3.1491 | 3.8921 | 3.9571 | 4.2376 |
| (0, 0.167, −0.375) | 2.1339 | 2.8439 | 3.1491 | 3.8874 | 3.9634 | 4.2326 |
| (0.5, 0.5, 0) | 2.2879 | 2.3907 | 2.5586 | 3.7998 | 3.8842 | 4.1837 |
| (0, 0.167, 0.375) | 2.1342 | 2.8433 | 3.1490 | 3.8914 | 3.9563 | 4.2365 |
| (0, 0.167, −0.25) | 2.1317 | 2.8434 | 3.1488 | 3.8812 | 3.9704 | 4.2270 |
| (0, 0.167, 0.25) | 2.1320 | 2.8426 | 3.1487 | 3.8858 | 3.9614 | 4.2314 |
| (0, 0.167, 0.125) | 2.1298 | 2.8421 | 3.1485 | 3.8797 | 3.9684 | 4.2267 |
| (0, 0.167, −0.125) | 2.1296 | 2.8427 | 3.1485 | 3.8769 | 3.9742 | 4.2239 |
| (0, 0.167, 0) | 2.1289 | 2.8422 | 3.1484 | 3.8762 | 3.9734 | 4.2239 |
| (0, 0.25, 0.5) | 2.1392 | 2.8418 | 3.1478 | 3.8795 | 3.9469 | 4.2258 |
| (0, 0.25, −0.375) | 2.1385 | 2.8419 | 3.1477 | 3.8742 | 3.9544 | 4.2216 |
| (0, 0.25, 0.375) | 2.1385 | 2.8413 | 3.1476 | 3.8787 | 3.9462 | 4.2242 |
| (0, 0.25, −0.25) | 2.1371 | 2.8415 | 3.1475 | 3.8674 | 3.9630 | 4.2158 |
| (0, 0.25, 0.25) | 2.1370 | 2.8407 | 3.1474 | 3.8724 | 3.9528 | 4.2191 |
| (0, 0.25, 0.125) | 2.1354 | 2.8404 | 3.1472 | 3.8656 | 3.9613 | 4.2143 |
| (0, 0.25, −0.125) | 2.1355 | 2.8409 | 3.1472 | 3.8626 | 3.9680 | 4.2120 |
| (0, 0.25, 0) | 2.1349 | 2.8404 | 3.1471 | 3.8619 | 3.9672 | 4.2116 |
| (0.375, 0.5, −0.25) | 2.2733 | 2.4352 | 2.6230 | 3.8024 | 3.8934 | 4.1979 |
| (0, 0.333, 0.5) | 2.1463 | 2.8397 | 3.1463 | 3.8664 | 3.9363 | 4.2139 |
| (0, 0.333, 0.375) | 2.1457 | 2.8392 | 3.1462 | 3.8649 | 3.9369 | 4.2117 |
| (0, 0.333, −0.375) | 2.1459 | 2.8397 | 3.1462 | 3.8611 | 3.9439 | 4.2109 |
| (0, 0.333, −0.25) | 2.1449 | 2.8394 | 3.1461 | 3.8538 | 3.9537 | 4.2055 |
| (0, 0.333, 0.25) | 2.1445 | 2.8387 | 3.1460 | 3.8579 | 3.9450 | 4.2069 |
| (0, 0.333, 0.125) | 2.1435 | 2.8385 | 3.1459 | 3.8509 | 3.9544 | 4.2024 |
| (0, 0.333, −0.125) | 2.1437 | 2.8389 | 3.1459 | 3.8485 | 3.9601 | 4.2013 |
| (0, 0.333, 0) | 2.1432 | 2.8385 | 3.1458 | 3.8474 | 3.9604 | 4.2002 |
| (0, 0.417, 0.5) | 2.1525 | 2.8379 | 3.1453 | 3.8565 | 3.9281 | 4.2050 |
| (0, 0.417, 0.375) | 2.1521 | 2.8376 | 3.1452 | 3.8539 | 3.9308 | 4.2028 |
| (0, 0.417, −0.375) | 2.1522 | 2.8379 | 3.1452 | 3.8518 | 3.9348 | 4.2029 |
| (0, 0.417, −0.25) | 2.1514 | 2.8377 | 3.1451 | 3.8441 | 3.9452 | 4.1981 |
| (0, 0.417, 0.25) | 2.1511 | 2.8372 | 3.1450 | 3.8464 | 3.9402 | 4.1983 |
| (0, 0.417, −0.125) | 2.1505 | 2.8373 | 3.1449 | 3.8383 | 3.9530 | 4.1940 |
| (0, 0.5, 0.5) | 2.1549 | 2.8372 | 3.1448 | 3.8528 | 3.9251 | 4.2016 |
| (0, 0.417, 0) | 2.1500 | 2.8371 | 3.1448 | 3.8366 | 3.9548 | 4.1925 |
| (0, 0.417, 0.125) | 2.1503 | 2.8370 | 3.1448 | 3.8397 | 3.9498 | 4.1942 |
| (0, 0.5, 0.375) | 2.1546 | 2.8371 | 3.1448 | 3.8491 | 3.9300 | 4.1996 |
| (0, 0.5, 0.25) | 2.1538 | 2.8368 | 3.1447 | 3.8414 | 3.9402 | 4.1954 |
| (0, 0.5, 0.125) | 2.1530 | 2.8366 | 3.1445 | 3.8351 | 3.9492 | 4.1914 |
| (0, 0.5, 0) | 2.1526 | 2.8365 | 3.1444 | 3.8327 | 3.9527 | 4.1898 |
| (0.375, 0.5, 0) | 2.2730 | 2.4348 | 2.6236 | 3.8048 | 3.8942 | 4.1917 |
| (0.5, 0.5, 0.25) | 2.2901 | 2.3919 | 2.5574 | 3.8089 | 3.8685 | 4.1942 |
| (0.25, 0.5, −0.25) | 2.2248 | 2.6793 | 2.7340 | 3.8106 | 3.9244 | 4.2124 |
| (0.375, 0.333, −0.25) | 2.2635 | 2.4371 | 2.6215 | 3.8118 | 3.9105 | 4.1991 |
| (0.25, 0.5, 0) | 2.2248 | 2.6796 | 2.7344 | 3.8165 | 3.9183 | 4.2108 |
| (0.5, 0.333, 0) | 2.2851 | 2.3875 | 2.5584 | 3.8179 | 3.8886 | 4.2015 |
| (0.375, 0.333, 0) | 2.2625 | 2.4367 | 2.6221 | 3.8185 | 3.9011 | 4.2045 |
| (0.25, 0.333, −0.25) | 2.2136 | 2.6817 | 2.7347 | 3.8197 | 3.9405 | 4.2142 |
| (0.5, 0.333, −0.25) | 2.2856 | 2.3889 | 2.5570 | 3.8198 | 3.8863 | 4.1962 |
| (0.375, 0.5, 0.5) | 2.2737 | 2.4345 | 2.6224 | 3.8240 | 3.8637 | 4.2090 |
| (0.375, −0.333, −0.25) | 2.2699 | 2.4278 | 2.6264 | 3.8254 | 3.8941 | 4.2242 |
| (0.375, −0.333, 0) | 2.2700 | 2.4274 | 2.6277 | 3.8259 | 3.8980 | 4.2121 |
| (0.125, 0.5, −0.25) | 2.1737 | 2.8085 | 3.0045 | 3.8267 | 3.9441 | 4.2061 |
| (0.5, 0.5, 0.5) | 2.2919 | 2.3930 | 2.5562 | 3.8279 | 3.8435 | 4.2043 |
| (0.125, 0.5, 0) | 2.1731 | 2.8086 | 3.0045 | 3.8280 | 3.9426 | 4.2015 |
| (0.25, 0.333, 0) | 2.2131 | 2.6820 | 2.7348 | 3.8283 | 3.9270 | 4.2182 |
| (0.375, 0.5, 0.25) | 2.2732 | 2.4341 | 2.6231 | 3.8284 | 3.8621 | 4.2030 |
| (0.375, 0.333, 0.5) | 2.2645 | 2.4363 | 2.6212 | 3.8289 | 3.8847 | 4.2058 |
| (0.062, 0.5, −0.125) | 2.1581 | 2.8294 | 3.1077 | 3.8306 | 3.9515 | 4.1943 |
| (0.25, 0.5, 0.5) | 2.2258 | 2.6796 | 2.7345 | 3.8309 | 3.8953 | 4.2210 |
| (0.5, 0.333, 0.25) | 2.2880 | 2.3890 | 2.5571 | 3.8309 | 3.8683 | 4.2098 |
| (0.062, 0.5, 0) | 2.1579 | 2.8295 | 3.1077 | 3.8315 | 3.9501 | 4.1930 |
| (0.25, −0.333, −0.25) | 2.2179 | 2.6761 | 2.7388 | 3.8323 | 3.9270 | 4.2349 |
| (0.062, 0.417, −0.125) | 2.1554 | 2.8295 | 3.1084 | 3.8332 | 3.9557 | 4.1964 |
| (0.062, 0.417, 0) | 2.1550 | 2.8294 | 3.1084 | 3.8347 | 3.9525 | 4.1952 |
| (0.5, 0.333, 0.5) | 2.2883 | 2.3903 | 2.5556 | 3.8348 | 3.8642 | 4.2022 |
| (0.062, 0.5, −0.25) | 2.1588 | 2.8296 | 3.1078 | 3.8348 | 3.9453 | 4.1981 |
| (0.062, 0, 0.5) | 2.1385 | 2.8385 | 3.1139 | 3.9021 | 3.9657 | 4.2475 |
| (0.062, 0, 0.375) | 2.1379 | 2.8386 | 3.1138 | 3.9050 | 3.9611 | 4.2431 |
| (0.062, 0.083, 0.5) | 2.1379 | 2.8376 | 3.1138 | 3.8971 | 3.9648 | 4.2470 |
| (0.062, 0, −0.375) | 2.1368 | 2.8378 | 3.1137 | 3.8958 | 3.9730 | 4.2489 |
| (0.062, 0.083, 0.375) | 2.1375 | 2.8375 | 3.1137 | 3.9014 | 3.9582 | 4.2429 |
| (0.062, 0.083, −0.375) | 2.1362 | 2.8371 | 3.1137 | 3.8901 | 3.9738 | 4.2460 |
| (0.062, 0, 0.25) | 2.1355 | 2.8380 | 3.1135 | 3.9015 | 3.9633 | 4.2397 |
| (0.062, 0, −0.25) | 2.1339 | 2.8371 | 3.1134 | 3.8902 | 3.9785 | 4.2449 |
| (0.062, 0.083, 0.25) | 2.1352 | 2.8369 | 3.1134 | 3.8984 | 3.9595 | 4.2391 |
| (0.062, 0.083, −0.25) | 2.1335 | 2.8364 | 3.1134 | 3.8846 | 3.9797 | 4.2409 |
| (0.062, −0.083, 0.375) | 2.1383 | 2.8386 | 3.1132 | 3.9020 | 3.9592 | 4.2388 |
| (0.062, −0.083, 0.5) | 2.1390 | 2.8384 | 3.1132 | 3.9007 | 3.9612 | 4.2435 |
| (0.062, 0, 0.125) | 2.1326 | 2.8372 | 3.1131 | 3.8947 | 3.9699 | 4.2381 |
| (0.062, 0, −0.125) | 2.1315 | 2.8366 | 3.1131 | 3.8877 | 3.9796 | 4.2409 |
| (0.062, 0.083, 0.125) | 2.1324 | 2.8360 | 3.1131 | 3.8912 | 3.9670 | 4.2367 |
| (0.062, 0.083, −0.125) | 2.1312 | 2.8358 | 3.1131 | 3.8825 | 3.9801 | 4.2373 |
| (0.062, 0, 0) | 2.1309 | 2.8366 | 3.1130 | 3.8894 | 3.9763 | 4.2385 |
| (0.062, 0.083, 0) | 2.1308 | 2.8356 | 3.1130 | 3.8849 | 3.9752 | 4.2360 |
| (0.062, 0.167, 0.5) | 2.1389 | 2.8359 | 3.1130 | 3.8871 | 3.9586 | 4.2399 |
| (0.062, −0.083, −0.375) | 2.1375 | 2.8377 | 3.1130 | 3.8948 | 3.9675 | 4.2451 |
| (0.062, 0.167, −0.375) | 2.1375 | 2.8356 | 3.1129 | 3.8793 | 3.9694 | 4.2363 |
| (0.062, −0.083, 0.25) | 2.1359 | 2.8382 | 3.1129 | 3.8975 | 3.9632 | 4.2350 |
| (0.062, −0.417, −0.125) | 2.1555 | 2.8305 | 3.1077 | 3.8360 | 3.9519 | 4.1974 |
| (0.062, 0.167, 0.375) | 2.1385 | 2.8357 | 3.1128 | 3.8920 | 3.9507 | 4.2366 |
| (0.062, −0.083, −0.25) | 2.1349 | 2.8369 | 3.1127 | 3.8888 | 3.9734 | 4.2415 |
| (0.062, −0.417, 0) | 2.1554 | 2.8307 | 3.1077 | 3.8362 | 3.9519 | 4.1960 |
| (0.062, 0.167, 0.25) | 2.1365 | 2.8350 | 3.1126 | 3.8890 | 3.9524 | 4.2322 |
| (0.062, 0.167, −0.25) | 2.1354 | 2.8349 | 3.1126 | 3.8733 | 3.9766 | 4.2306 |
| (0.062, −0.083, 0.125) | 2.1332 | 2.8375 | 3.1125 | 3.8909 | 3.9695 | 4.2334 |
| (0.062, 0.167, 0.125) | 2.1343 | 2.8344 | 3.1124 | 3.8810 | 3.9615 | 4.2287 |
| (0.062, 0.167, −0.125) | 2.1335 | 2.8343 | 3.1124 | 3.8714 | 3.9772 | 4.2273 |
| (0.062, 0.167, 0) | 2.1330 | 2.8341 | 3.1123 | 3.8741 | 3.9714 | 4.2268 |
| (0.062, −0.083, 0) | 2.1318 | 2.8368 | 3.1123 | 3.8862 | 3.9746 | 4.2342 |
| (0.062, −0.083, −0.125) | 2.1325 | 2.8365 | 3.1123 | 3.8854 | 3.9761 | 4.2371 |
| (0.125, 0.333, −0.25) | 2.1637 | 2.8088 | 3.0073 | 3.8367 | 3.9592 | 4.2136 |
| (0.25, −0.333, 0) | 2.2178 | 2.6764 | 2.7399 | 3.8368 | 3.9237 | 4.2316 |
| (0.062, 0.417, −0.25) | 2.1563 | 2.8299 | 3.1086 | 3.8368 | 3.9507 | 4.2005 |
| (0.062, −0.167, 0.375) | 2.1393 | 2.8376 | 3.1120 | 3.8930 | 3.9529 | 4.2314 |
| (0.062, −0.167, 0.5) | 2.1399 | 2.8373 | 3.1120 | 3.8930 | 3.9528 | 4.2361 |
| (0.25, 0.333, 0.5) | 2.2145 | 2.6818 | 2.7355 | 3.8371 | 3.9135 | 4.2231 |
| (0.062, 0.5, 0.125) | 2.1583 | 2.8297 | 3.1078 | 3.8371 | 3.9416 | 4.1946 |
| (0.062, −0.167, 0.25) | 2.1373 | 2.8375 | 3.1117 | 3.8874 | 3.9590 | 4.2269 |
| (0.062, −0.167, −0.375) | 2.1389 | 2.8366 | 3.1117 | 3.8873 | 3.9586 | 4.2368 |
| (0.062, 0.25, 0.5) | 2.1435 | 2.8337 | 3.1116 | 3.8742 | 3.9485 | 4.2280 |
| (0.062, 0.25, −0.375) | 2.1428 | 2.8335 | 3.1116 | 3.8658 | 3.9605 | 4.2244 |
| (0.062, 0.25, 0.375) | 2.1431 | 2.8334 | 3.1115 | 3.8791 | 3.9405 | 4.2254 |
| (0.062, 0.25, −0.25) | 2.1412 | 2.8330 | 3.1114 | 3.8592 | 3.9693 | 4.2185 |
| (0.062, −0.167, 0.125) | 2.1352 | 2.8368 | 3.1114 | 3.8806 | 3.9660 | 4.2247 |
| (0.062, −0.167, −0.25) | 2.1367 | 2.8359 | 3.1114 | 3.8805 | 3.9657 | 4.2329 |
| (0.062, 0.25, 0.25) | 2.1416 | 2.8328 | 3.1113 | 3.8752 | 3.9437 | 4.2207 |
| (0.062, −0.167, 0) | 2.1341 | 2.8360 | 3.1112 | 3.8764 | 3.9703 | 4.2252 |
| (0.062, −0.167, −0.125) | 2.1348 | 2.8357 | 3.1112 | 3.8764 | 3.9702 | 4.2282 |
| (0.062, 0.25, 0) | 2.1393 | 2.8322 | 3.1111 | 3.8595 | 3.9653 | 4.2142 |
| (0.062, 0.25, 0.125) | 2.1400 | 2.8324 | 3.1111 | 3.8666 | 3.9545 | 4.2166 |
| (0.062, 0.25, −0.125) | 2.1398 | 2.8325 | 3.1111 | 3.8569 | 3.9711 | 4.2147 |
| (0.062, −0.25, 0.375) | 2.1437 | 2.8358 | 3.1105 | 3.8801 | 3.9437 | 4.2221 |
| (0.062, −0.25, 0.5) | 2.1441 | 2.8354 | 3.1105 | 3.8808 | 3.9424 | 4.2262 |
| (0.062, −0.25, 0.25) | 2.1424 | 2.8357 | 3.1103 | 3.8736 | 3.9515 | 4.2173 |
| (0.062, −0.25, −0.375) | 2.1433 | 2.8349 | 3.1103 | 3.8748 | 3.9486 | 4.2258 |
| (0.062, 0.333, 0.5) | 2.1510 | 2.8317 | 3.1101 | 3.8616 | 3.9370 | 4.2160 |
| (0.062, 0.333, −0.375) | 2.1505 | 2.8316 | 3.1101 | 3.8530 | 3.9495 | 4.2133 |
| (0.062, 0.333, 0.375) | 2.1505 | 2.8314 | 3.1100 | 3.8657 | 3.9304 | 4.2135 |
| (0.062, −0.25, 0.125) | 2.1409 | 2.8352 | 3.1100 | 3.8665 | 3.9597 | 4.2142 |
| (0.062, 0.333, −0.25) | 2.1495 | 2.8312 | 3.1099 | 3.8459 | 3.9597 | 4.2077 |
| (0.062, −0.25, −0.25) | 2.1418 | 2.8343 | 3.1099 | 3.8673 | 3.9571 | 4.2213 |
| (0.062, 0.333, 0.25) | 2.1494 | 2.8309 | 3.1098 | 3.8608 | 3.9356 | 4.2089 |
| (0.062, −0.25, 0) | 2.1401 | 2.8346 | 3.1098 | 3.8622 | 3.9641 | 4.2140 |
| (0.062, −0.25, −0.125) | 2.1405 | 2.8342 | 3.1098 | 3.8625 | 3.9631 | 4.2167 |
| (0.062, 0.333, 0) | 2.1479 | 2.8305 | 3.1097 | 3.8451 | 3.9583 | 4.2027 |
| (0.062, 0.333, 0.125) | 2.1483 | 2.8306 | 3.1097 | 3.8519 | 3.9475 | 4.2049 |
| (0.062, 0.333, −0.125) | 2.1484 | 2.8307 | 3.1097 | 3.8429 | 3.9630 | 4.2035 |
| (0.062, −0.333, 0.375) | 2.1511 | 2.8335 | 3.1091 | 3.8666 | 3.9336 | 4.2128 |
| (0.062, −0.333, 0.5) | 2.1513 | 2.8333 | 3.1091 | 3.8671 | 3.9323 | 4.2158 |
| (0.062, −0.333, 0.25) | 2.1503 | 2.8335 | 3.1090 | 3.8596 | 3.9423 | 4.2081 |
| (0.062, −0.333, −0.375) | 2.1507 | 2.8328 | 3.1089 | 3.8605 | 3.9397 | 4.2143 |
| (0.062, 0.417, 0.5) | 2.1574 | 2.8304 | 3.1088 | 3.8528 | 3.9278 | 4.2073 |
| (0.062, 0.417, 0.375) | 2.1571 | 2.8302 | 3.1087 | 3.8557 | 3.9233 | 4.2050 |
| (0.062, 0.417, −0.375) | 2.1571 | 2.8302 | 3.1087 | 3.8444 | 3.9396 | 4.2053 |
| (0.062, −0.333, 0.125) | 2.1492 | 2.8331 | 3.1087 | 3.8520 | 3.9519 | 4.2045 |
| (0.062, 0.417, 0.25) | 2.1562 | 2.8299 | 3.1086 | 3.8499 | 3.9304 | 4.2009 |
| (0.062, −0.333, −0.25) | 2.1496 | 2.8324 | 3.1086 | 3.8526 | 3.9495 | 4.2098 |

BoltzTraP2 returned 3.1505 eV for the valence band's top and 3.7983 eV for the conduction band's bottom. Their difference is a gap of 0.648 eV, against 0.667 eV in the run that relaxed the cell, which had rVV10 and other settings. A semilocal gap is too narrow, and a hybrid functional widens it by mixing in exact exchange. In separate runs in our DFT code, the dielectric-dependent hybrid of r²SCAN made this state's gap 1.604 eV wider than r²SCAN did, so for transport the two sides were moved that much further apart. That matters only for carriers that heat excites across it, and leaves the masses as they are.

A series can swing between its points, so 40 further k-points beside the edges were calculated and kept out of the fit:

| k | V1 calculated | V1 fitted | C1 calculated | C1 fitted |
| --- | --- | --- | --- | --- |
| (0.004, −0.012, −0.011) | 3.1495 | 3.1495 | 3.8902 | 3.8902 |
| (−0.02, −0.009, 0.028) | 3.1460 | 3.1460 | 3.8900 | 3.8900 |
| (−0.012, 0.032, −0.071) | 3.1482 | 3.1482 | 3.8905 | 3.8906 |
| (−0.051, 0.059, 0.057) | 3.1246 | 3.1246 | 3.8875 | 3.8874 |
| (0.004, −0.012, 0.239) | 3.1499 | 3.1499 | 3.8964 | 3.8964 |
| (−0.02, −0.009, 0.278) | 3.1465 | 3.1465 | 3.8958 | 3.8958 |
| (−0.012, 0.032, 0.179) | 3.1484 | 3.1484 | 3.8929 | 3.8929 |
| (−0.051, 0.059, 0.307) | 3.1252 | 3.1252 | 3.8936 | 3.8936 |
| (0.004, −0.012, 0.489) | 3.1504 | 3.1504 | 3.9042 | 3.9042 |
| (−0.02, −0.009, −0.472) | 3.1469 | 3.1468 | 3.9043 | 3.9043 |
| (−0.012, 0.032, 0.429) | 3.1490 | 3.1490 | 3.9027 | 3.9027 |
| (−0.051, 0.059, −0.443) | 3.1256 | 3.1256 | 3.9034 | 3.9034 |
| (0.004, 0.155, −0.011) | 3.1485 | 3.1485 | 3.8778 | 3.8778 |
| (−0.02, 0.158, 0.028) | 3.1447 | 3.1447 | 3.8780 | 3.8780 |
| (−0.012, 0.199, −0.071) | 3.1465 | 3.1465 | 3.8715 | 3.8714 |
| (−0.051, 0.226, 0.057) | 3.1223 | 3.1224 | 3.8665 | 3.8666 |
| (0.004, 0.155, 0.489) | 3.1492 | 3.1492 | 3.8937 | 3.8937 |
| (−0.02, 0.158, −0.472) | 3.1455 | 3.1455 | 3.8937 | 3.8937 |
| (−0.012, 0.199, 0.429) | 3.1470 | 3.1471 | 3.8879 | 3.8879 |
| (−0.051, 0.226, −0.443) | 3.1231 | 3.1231 | 3.8850 | 3.8850 |
| (0.254, 0.488, −0.261) | 2.7305 | 2.7282 | 3.8101 | 3.8102 |
| (0.23, 0.491, −0.222) | 2.7550 | 2.7681 | 3.8118 | 3.8115 |
| (0.238, −0.468, −0.321) | 2.7464 | 2.7552 | 3.8174 | 3.8182 |
| (0.199, −0.441, −0.193) | 2.8244 | 2.8348 | 3.8199 | 3.8192 |
| (0.379, 0.488, −0.011) | 2.6203 | 2.6210 | 3.8037 | 3.8036 |
| (0.355, 0.491, 0.028) | 2.6405 | 2.6358 | 3.8080 | 3.8089 |
| (0.363, −0.468, −0.071) | 2.6347 | 2.6318 | 3.8042 | 3.8033 |
| (0.324, −0.441, 0.057) | 2.6705 | 2.6579 | 3.8174 | 3.8189 |
| (0.379, 0.488, −0.261) | 2.6196 | 2.6203 | 3.8024 | 3.8025 |
| (0.355, 0.491, −0.222) | 2.6400 | 2.6354 | 3.8016 | 3.8011 |
| (0.363, −0.468, −0.321) | 2.6339 | 2.6310 | 3.8086 | 3.8098 |
| (0.324, −0.441, −0.193) | 2.6699 | 2.6572 | 3.8080 | 3.8072 |
| (−0.496, 0.488, −0.011) | 2.5587 | 2.5587 | 3.7999 | 3.7999 |
| (0.48, 0.491, 0.028) | 2.5606 | 2.5611 | 3.8003 | 3.8004 |
| (0.488, −0.468, −0.071) | 2.5594 | 2.5597 | 3.8013 | 3.8010 |
| (0.449, −0.441, 0.057) | 2.5722 | 2.5748 | 3.8052 | 3.8053 |
| (−0.496, 0.488, 0.239) | 2.5576 | 2.5576 | 3.8083 | 3.8082 |
| (0.48, 0.491, 0.278) | 2.5591 | 2.5597 | 3.8141 | 3.8145 |
| (0.488, −0.468, 0.179) | 2.5588 | 2.5591 | 3.8056 | 3.8052 |
| (0.449, −0.441, 0.307) | 2.5706 | 2.5733 | 3.8213 | 3.8217 |

Over all the bands, weighted by how near each level is to its edge, the root mean square miss is 0.7 meV. The series overshoots the calculated edges by 1 meV at most.

### Valleys and band edges

A valley is a minimum of a band's distance from the gap. Minima with a barrier of under 15 meV between them count as one valley, which is placed at a point of symmetry if it holds one, and its depth is that of its lowest point. These lie within 0.3 eV of their edge. Copies are those that symmetry makes, less any that are joined in that way, and more copies or bands hold more carriers at the same energy.

| Carriers | k | Depth (eV) | Copies | Bands |
| --- | --- | --- | --- | --- |
| holes | (0, 0, 0.5) | 0.000 | 1 | 1 |
| electrons | (0.5, 0.5, 0) | 0.000 | 1 | 1 |
| electrons | (0.5, 0.5, 0.5) | 0.045 | 1 | 1 |

The highest valence band is 0.60 eV wide among the calculated points, and the lowest conduction band 0.11 eV.

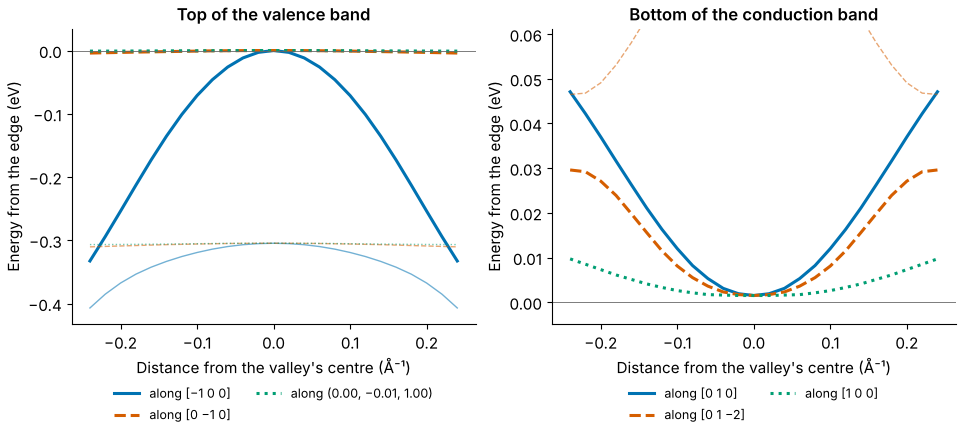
The interpolated bands of K2CrPdO5 (S2) near each edge, in r²SCAN, along the three principal axes of that side's conductivity. Thick lines are the band at the edge, and thin ones any of the next three that come into view. The two panels have their own scales.

The band at the holes' edge, in eV from that edge, through k = (0, 0, 0.5):

| Distance (Å⁻¹) | Along [−1 0 0] | Along [0 −1 0] | Along (0.00, −0.01, 1.00) |
| --- | --- | --- | --- |
| −0.24 | −0.3327 | −0.0040 | −0.0009 |
| −0.22 | −0.2942 | −0.0035 | −0.0009 |
| −0.20 | −0.2539 | −0.0030 | −0.0008 |
| −0.18 | −0.2130 | −0.0025 | −0.0007 |
| −0.16 | −0.1730 | −0.0021 | −0.0006 |
| −0.14 | −0.1354 | −0.0017 | −0.0005 |
| −0.12 | −0.1012 | −0.0013 | −0.0004 |
| −0.10 | −0.0712 | −0.0009 | −0.0003 |
| −0.08 | −0.0461 | −0.0005 | −0.0002 |
| −0.06 | −0.0261 | −0.0003 | −0.0001 |
| −0.04 | −0.0117 | −0.0001 | 0.0000 |
| −0.02 | −0.0029 | 0.0000 | 0.0000 |
| 0.00 | 0.0000 | 0.0000 | 0.0000 |
| 0.02 | −0.0029 | 0.0000 | 0.0000 |
| 0.04 | −0.0117 | −0.0001 | 0.0000 |
| 0.06 | −0.0261 | −0.0003 | −0.0001 |
| 0.08 | −0.0461 | −0.0005 | −0.0002 |
| 0.10 | −0.0712 | −0.0009 | −0.0003 |
| 0.12 | −0.1012 | −0.0013 | −0.0004 |
| 0.14 | −0.1354 | −0.0017 | −0.0005 |
| 0.16 | −0.1730 | −0.0021 | −0.0006 |
| 0.18 | −0.2130 | −0.0025 | −0.0007 |
| 0.20 | −0.2539 | −0.0030 | −0.0008 |
| 0.22 | −0.2942 | −0.0035 | −0.0009 |
| 0.24 | −0.3327 | −0.0040 | −0.0009 |

Its rise is its mean move away from the gap at ±0.04 Å⁻¹, and a parabola has m/mₑ = 3.81 eV Å² × k² over that rise. These masses are the fitted series' at this one point, and the next section's average over all the warm carriers.

| Along | Rise (meV) | Mass (mₑ) |
| --- | --- | --- |
| [−1 0 0] | 11.70 | 0.52 |
| [0 −1 0] | 0.10 | flat |
| (0.00, −0.01, 1.00) | 0.00 | flat |

The band at the electrons' edge, in eV from that edge, through k = (0.5, 0.5, 0):

| Distance (Å⁻¹) | Along [0 1 0] | Along [0 1 −2] | Along [1 0 0] |
| --- | --- | --- | --- |
| −0.24 | 0.0471 | 0.0296 | 0.0097 |
| −0.22 | 0.0422 | 0.0292 | 0.0085 |
| −0.20 | 0.0370 | 0.0271 | 0.0073 |
| −0.18 | 0.0316 | 0.0239 | 0.0061 |
| −0.16 | 0.0263 | 0.0198 | 0.0051 |
| −0.14 | 0.0211 | 0.0156 | 0.0041 |
| −0.12 | 0.0163 | 0.0115 | 0.0033 |
| −0.10 | 0.0120 | 0.0081 | 0.0026 |
| −0.08 | 0.0082 | 0.0055 | 0.0021 |
| −0.06 | 0.0053 | 0.0036 | 0.0017 |
| −0.04 | 0.0031 | 0.0023 | 0.0016 |
| −0.02 | 0.0019 | 0.0017 | 0.0015 |
| 0.00 | 0.0015 | 0.0015 | 0.0015 |
| 0.02 | 0.0019 | 0.0017 | 0.0015 |
| 0.04 | 0.0031 | 0.0023 | 0.0016 |
| 0.06 | 0.0053 | 0.0036 | 0.0017 |
| 0.08 | 0.0082 | 0.0055 | 0.0021 |
| 0.10 | 0.0120 | 0.0081 | 0.0026 |
| 0.12 | 0.0163 | 0.0115 | 0.0033 |
| 0.14 | 0.0211 | 0.0156 | 0.0041 |
| 0.16 | 0.0263 | 0.0198 | 0.0051 |
| 0.18 | 0.0316 | 0.0239 | 0.0061 |
| 0.20 | 0.0370 | 0.0271 | 0.0073 |
| 0.22 | 0.0422 | 0.0292 | 0.0085 |
| 0.24 | 0.0471 | 0.0296 | 0.0097 |

Its rises and masses are found in the same way.

| Along | Rise (meV) | Mass (mₑ) |
| --- | --- | --- |
| [0 1 0] | 1.60 | 3.8 |
| [0 1 −2] | 0.80 | 7.6 |
| [1 0 0] | 0.10 | flat |

### Effective masses

The mass that counts for conduction averages over every valley and band that the carriers occupy. With one time τ between collisions, σ = ne²τ/m, so the calculated σ/τ and n give the tensor 1/m without any knowledge of τ.

For holes at 300 K, BoltzTraP2 returned these densities and conductivities, with σ/τ in 10¹⁶ S/(m s):

| Fermi level into the band (eV) | Holes per cm³ | xx | xy | xz | yy | yz | zz |
| --- | --- | --- | --- | --- | --- | --- | --- |
| −0.260 | 1.18×10¹⁶ | 0.0620 | 0.0000 | −0.0001 | 0.0000 | 0.0000 | 0.0000 |
| −0.240 | 2.55×10¹⁶ | 0.1344 | 0.0000 | −0.0002 | 0.0001 | 0.0000 | 0.0000 |
| −0.220 | 5.53×10¹⁶ | 0.2913 | −0.0001 | −0.0005 | 0.0002 | 0.0000 | 0.0000 |
| −0.200 | 1.20×10¹⁷ | 0.6313 | −0.0002 | −0.0011 | 0.0005 | 0.0000 | 0.0000 |
| −0.180 | 2.60×10¹⁷ | 1.3680 | −0.0003 | −0.0025 | 0.0010 | 0.0000 | 0.0000 |
| −0.160 | 5.63×10¹⁷ | 2.9633 | −0.0007 | −0.0054 | 0.0021 | 0.0000 | 0.0001 |
| −0.140 | 1.22×10¹⁸ | 6.4135 | −0.0016 | −0.0116 | 0.0046 | 0.0000 | 0.0002 |
| −0.120 | 2.63×10¹⁸ | 13.8561 | −0.0034 | −0.0251 | 0.0099 | 0.0001 | 0.0005 |
| −0.100 | 5.67×10¹⁸ | 29.8216 | −0.0073 | −0.0541 | 0.0211 | 0.0001 | 0.0010 |
| −0.080 | 1.21×10¹⁹ | 63.6660 | −0.0154 | −0.1155 | 0.0444 | 0.0003 | 0.0021 |
| −0.060 | 2.54×10¹⁹ | 133.6590 | −0.0317 | −0.2426 | 0.0906 | 0.0006 | 0.0042 |
| −0.040 | 5.17×10¹⁹ | 271.4580 | −0.0619 | −0.4929 | 0.1736 | 0.0011 | 0.0081 |
| −0.020 | 9.91×10¹⁹ | 519.3350 | −0.1104 | −0.9433 | 0.2983 | 0.0020 | 0.0141 |

Between those rows, the 1.0×10¹⁷ holes per cm³ of a net doping of 10¹⁷ have this σ/τ, in the same unit:

```
    0.5265    -0.0001    -0.0010
   -0.0001     0.0004     0.0000
   -0.0010     0.0000     0.0000
```

Dividing by ne²/mₑ = 0.2818, also in that unit, gives 1/m in 1/mₑ:

```
    1.868     0.000    -0.003
    0.000     0.001     0.000
   -0.003     0.000     0.000
```

Its principal masses are 0.54 along [1 0 0], over 30 along [0 1 0] and over 30 along (0.00, −0.01, 1.00). The conductivity mass of grains side by side is their harmonic mean, 1.60 mₑ. The Fermi level lies 0.205 eV from the edge, inside the gap, where one parabolic band of free electrons would hold 9.14×10¹⁵ per cm³. The density-of-states mass is therefore (1.00×10¹⁷/9.14×10¹⁵)^(2/3) = 4.93 mₑ.

With four different tenths of the k-points left out of the fit, though never the two at the edges, the conductivity mass is 1.604, 1.604, 1.604 and 1.603. Its largest change, 0.0018 mₑ, is taken as the error from the sampling.

For electrons at 300 K, BoltzTraP2 returned these densities and conductivities, with σ/τ in 10¹⁶ S/(m s):

| Fermi level into the band (eV) | Electrons per cm³ | xx | xy | xz | yy | yz | zz |
| --- | --- | --- | --- | --- | --- | --- | --- |
| −0.282 | 1.18×10¹⁶ | 0.0012 | 0.0001 | −0.0001 | 0.0043 | 0.0001 | 0.0031 |
| −0.262 | 2.57×10¹⁶ | 0.0026 | 0.0003 | −0.0001 | 0.0094 | 0.0003 | 0.0068 |
| −0.242 | 5.57×10¹⁶ | 0.0056 | 0.0006 | −0.0003 | 0.0203 | 0.0006 | 0.0146 |
| −0.222 | 1.21×10¹⁷ | 0.0122 | 0.0013 | −0.0006 | 0.0441 | 0.0014 | 0.0317 |
| −0.202 | 2.62×10¹⁷ | 0.0264 | 0.0027 | −0.0014 | 0.0955 | 0.0030 | 0.0688 |
| −0.182 | 5.67×10¹⁷ | 0.0572 | 0.0059 | −0.0030 | 0.2069 | 0.0066 | 0.1491 |
| −0.162 | 1.23×10¹⁸ | 0.1240 | 0.0127 | −0.0064 | 0.4483 | 0.0142 | 0.3230 |
| −0.142 | 2.66×10¹⁸ | 0.2685 | 0.0276 | −0.0138 | 0.9705 | 0.0308 | 0.6992 |
| −0.122 | 5.76×10¹⁸ | 0.5807 | 0.0599 | −0.0294 | 2.0981 | 0.0668 | 1.5113 |
| −0.102 | 1.24×10¹⁹ | 1.2526 | 0.1301 | −0.0615 | 4.5222 | 0.1444 | 3.2567 |
| −0.082 | 2.68×10¹⁹ | 2.6872 | 0.2825 | −0.1232 | 9.6840 | 0.3115 | 6.9702 |
| −0.062 | 5.71×10¹⁹ | 5.6988 | 0.6148 | −0.2231 | 20.4582 | 0.6682 | 14.7090 |

Between those rows, the 1.0×10¹⁷ electrons per cm³ of a net doping of 10¹⁷ have this σ/τ, in the same unit:

```
    0.010097     0.001037    -0.000524
    0.001037     0.036506     0.001159
   -0.000524     0.001159     0.026303
```

Dividing by ne²/mₑ = 0.2818, also in that unit, gives 1/m in 1/mₑ:

```
    0.03583     0.00368    -0.00186
    0.00368     0.12955     0.00411
   -0.00186     0.00411     0.09334
```

Its principal masses are 7.7 along [0 1 0], 11 along [0 −1 2] and 28 along [1 0 0]. The conductivity mass of grains side by side is their harmonic mean, 11.6 mₑ. The Fermi level lies 0.227 eV from the edge, inside the gap, where one parabolic band of free electrons would hold 3.90×10¹⁵ per cm³. The density-of-states mass is therefore (1.00×10¹⁷/3.90×10¹⁵)^(2/3) = 8.69 mₑ.

With four different tenths of the k-points left out of the fit, though never the two at the edges, the conductivity mass is 11.53, 11.71, 11.53 and 11.61. Its largest change, 0.11 mₑ, is taken as the error from the sampling. BoltzTraP2's four fits and sums, for both carriers, took 14 s on 4 CPUs (AMD EPYC).

Hotter carriers reach further from the edge, where a band is no longer a parabola and other valleys begin:

| Carriers | T (K) | Lightest | Middle | Heaviest | Conductivity mass | Density-of-states mass |
| --- | --- | --- | --- | --- | --- | --- |
| holes | 300 | 0.535 | over 30 | over 30 | 1.60 | 4.93 |
| holes | 600 | 0.561 | over 30 | over 30 | 1.68 | 3.26 |
| holes | 900 | 0.611 | over 30 | over 30 | 1.83 | 2.60 |
| electrons | 300 | 7.68 | 10.8 | 28.1 | 11.6 | 8.69 |
| electrons | 600 | 15.4 | 19.8 | over 30 | 21.3 | 8.04 |
| electrons | 900 | 23.7 | 29.2 | over 30 | over 30 | 7.08 |

### The undoped crystal

A band holds carriers as N = 2(m kT/2πħ²)^(3/2) levels at its edge would, with m the density-of-states mass above. Heat then excites nᵢ = √(N_c N_v) exp(−E_g/2kT) of each kind. The gap is 0.648 + 1.604 = 2.252 eV, with the correction from the dielectric-dependent hybrid of r²SCAN, and is kept at its value for atoms at rest. Hybrids differ in how much exact exchange they mix in, and so in the gap. In the calculation of this polymorph's optics, HSE06 widens it by 1.905 − 0.666 = 1.239 eV. That would multiply nᵢ at 300 K by exp((1.604 − 1.239) eV/2kT), which is about 1200, and shows how uncertain nᵢ is.

| T (K) | N_c (per cm³) | N_v (per cm³) | E_g/2kT | nᵢ (per cm³) | Fermi level above the valence top (eV) |
| --- | --- | --- | --- | --- | --- |
| 300 | 6.43×10²⁰ | 2.75×10²⁰ | 43.55 | 51.2 | 1.115 |
| 600 | 1.62×10²¹ | 4.18×10²⁰ | 21.78 | 2.87×10¹¹ | 1.091 |
| 900 | 2.46×10²¹ | 5.48×10²⁰ | 14.52 | 5.75×10¹⁴ | 1.068 |

### Limits

A mass's error bar is its largest change when a tenth of the k-points is left out of the fit. That covers the sampling alone, and not the functional or the model. Along [0 1 0] and (0.00, −0.01, 1.00) the holes' mass is over 3, so their motion that way would be by hopping, and band transport's values along it aren't to be believed. Two of the electrons' bands meet within 0.1 eV of the edge. The series rounds such a crossing, which can move the mass by more than its error bar. Spin–orbit coupling is left out of S2, though heavy elements make up much of a band edge in the run that relaxed the cell, so that side's mass is uncertain. No Boltzmann mobility is given for holes. It would need the static permittivity and the elastic constants of this cell from DFT. No Boltzmann mobility is given for electrons. The electrons' conductivity mass is over 3 electron masses, so they would go only about an atomic spacing between collisions, and band transport doesn't describe them. Whether the crystal can be doped is a question for its defects.

## Thermoelectric transport in K2CrPdO5 (S2)

The bands are VASP's, in r²SCAN, with a Hubbard U where the polymorph has one.

The values are those of state S2, which stands for the polymorph. The bands, and any rates of scattering, are those of the calculation of the carriers.

### From the bands alone

The Seebeck coefficient S is the mean entropy that a carrier takes with it, over its charge. It depends on how the time between collisions changes with energy, and not on its size, so with few carriers, all of one kind, the bands nearly settle it. Rigid bands are filled to each doping. Two simple models show how much it hangs on the scattering: one time for all carriers, and a rate in proportion to the density of states, as sound waves give. σ/τ is the conductivity for each second of that one time. A mean S is tr(σS)/tr σ, in which each direction counts by its conductivity, so off-diagonal terms can put it outside the three entries shown. The second model's rate can turn the sign of S, which is that model's doing and no prediction. Where heat excites about as many carriers as the doping gives, electrons and holes cancel in S, which then hangs on the gap and on the ratio of their times.

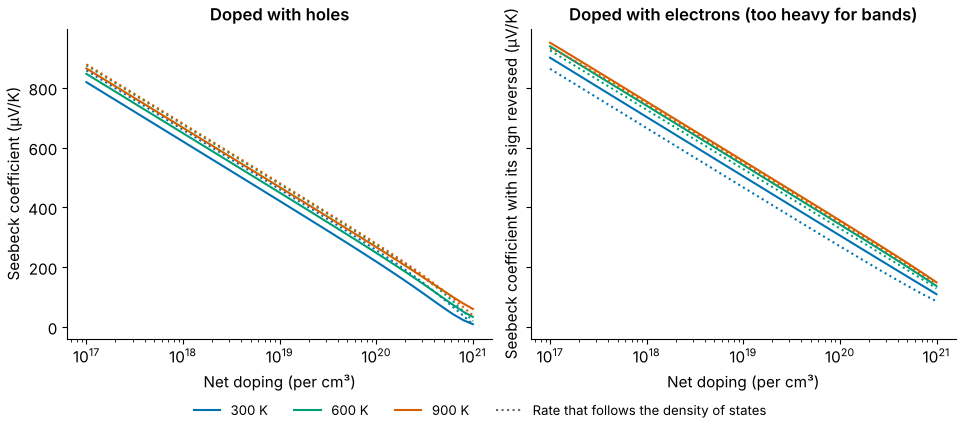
The Seebeck coefficient of K2CrPdO5 (S2) from its bands alone, for grains side by side. Solid lines give every carrier the same time between collisions, and dotted ones a rate of scattering in proportion to the density of states. Where the carriers are too heavy for bands, the values are only formal.

With holes, BoltzTraP2's sums give the following, with S in μV/K:

| T (K) | Net doping per cm³ | Fermi level into the band (eV) | S xx | S yy | S zz | Mean S | Mean S in the second model | σ/τ (S/(m s)) |
| --- | --- | --- | --- | --- | --- | --- | --- | --- |
| 300 | 10¹⁷ | −0.205 | +819 | +740 | +737 | +819 | +858 | 1.76×10¹⁵ |
| 300 | 3×10¹⁷ | −0.176 | +724 | +645 | +643 | +724 | +764 | 5.27×10¹⁵ |
| 300 | 10¹⁸ | −0.145 | +621 | +541 | +539 | +621 | +660 | 1.76×10¹⁶ |
| 300 | 3×10¹⁸ | −0.117 | +526 | +446 | +444 | +526 | +565 | 5.27×10¹⁶ |
| 300 | 10¹⁹ | −0.085 | +422 | +342 | +340 | +422 | +461 | 1.76×10¹⁷ |
| 300 | 3×10¹⁹ | −0.055 | +326 | +246 | +244 | +326 | +365 | 5.26×10¹⁷ |
| 300 | 10²⁰ | −0.020 | +219 | +136 | +135 | +219 | +257 | 1.75×10¹⁸ |
| 300 | 3×10²⁰ | +0.026 | +115 | +31 | +34 | +115 | +150 | 5.18×10¹⁸ |
| 300 | 10²¹ | +0.198 | +9 | +67 | +118 | +9 | +9 | 1.41×10¹⁹ |
| 600 | 10¹⁷ | −0.431 | +847 | +783 | +795 | +847 | +876 | 1.67×10¹⁵ |
| 600 | 3×10¹⁷ | −0.374 | +752 | +688 | +700 | +752 | +781 | 5.02×10¹⁵ |
| 600 | 10¹⁸ | −0.312 | +648 | +584 | +596 | +648 | +677 | 1.67×10¹⁶ |
| 600 | 3×10¹⁸ | −0.255 | +554 | +490 | +502 | +554 | +582 | 5.02×10¹⁶ |
| 600 | 10¹⁹ | −0.192 | +450 | +386 | +398 | +450 | +478 | 1.67×10¹⁷ |
| 600 | 3×10¹⁹ | −0.134 | +354 | +291 | +304 | +354 | +383 | 5.01×10¹⁷ |
| 600 | 10²⁰ | −0.065 | +248 | +185 | +201 | +248 | +275 | 1.66×10¹⁸ |
| 600 | 3×10²⁰ | +0.012 | +146 | +92 | +120 | +146 | +169 | 4.87×10¹⁸ |
| 600 | 10²¹ | +0.181 | +34 | +110 | +161 | +34 | +20 | 1.30×10¹⁹ |
| 900 | 10¹⁷ | −0.668 | +865 | +826 | +751 | +865 | +879 | 1.54×10¹⁵ |
| 900 | 3×10¹⁷ | −0.582 | +770 | +737 | +765 | +770 | +784 | 4.62×10¹⁵ |
| 900 | 10¹⁸ | −0.489 | +667 | +634 | +674 | +667 | +680 | 1.54×10¹⁶ |
| 900 | 3×10¹⁸ | −0.404 | +572 | +540 | +581 | +572 | +585 | 4.62×10¹⁶ |
| 900 | 10¹⁹ | −0.310 | +468 | +436 | +478 | +468 | +481 | 1.54×10¹⁷ |
| 900 | 3×10¹⁹ | −0.223 | +373 | +342 | +385 | +373 | +386 | 4.60×10¹⁷ |
| 900 | 10²⁰ | −0.123 | +267 | +241 | +288 | +267 | +279 | 1.52×10¹⁸ |
| 900 | 3×10²⁰ | −0.017 | +168 | +159 | +217 | +168 | +175 | 4.38×10¹⁸ |
| 900 | 10²¹ | +0.160 | +61 | +128 | +178 | +60 | +39 | 1.16×10¹⁹ |

With four different tenths of the k-points left out of the fit, the mean S at 300 K and 10¹⁹ holes per cm³ is +421.7, +421.7, +421.7 and +421.8.

With electrons, which are too heavy for band transport, so that these are formal values, BoltzTraP2's sums give the following, with S in μV/K:

| T (K) | Net doping per cm³ | Fermi level into the band (eV) | S xx | S yy | S zz | Mean S | Mean S in the second model | σ/τ (S/(m s)) |
| --- | --- | --- | --- | --- | --- | --- | --- | --- |
| 300 | 10¹⁷ | −0.227 | −932 | −893 | −900 | −901 | −864 | 2.43×10¹⁴ |
| 300 | 3×10¹⁷ | −0.198 | −838 | −798 | −805 | −806 | −769 | 7.29×10¹⁴ |
| 300 | 10¹⁸ | −0.167 | −734 | −695 | −702 | −703 | −665 | 2.43×10¹⁵ |
| 300 | 3×10¹⁸ | −0.139 | −639 | −600 | −607 | −608 | −571 | 7.28×10¹⁵ |
| 300 | 10¹⁹ | −0.107 | −536 | −496 | −503 | −504 | −467 | 2.42×10¹⁶ |
| 300 | 3×10¹⁹ | −0.079 | −441 | −401 | −409 | −410 | −373 | 7.22×10¹⁶ |
| 300 | 10²⁰ | −0.047 | −339 | −297 | −305 | −306 | −270 | 2.35×10¹⁷ |
| 300 | 3×10²⁰ | −0.016 | −247 | −201 | −212 | −212 | −179 | 6.61×10¹⁷ |
| 300 | 10²¹ | +0.025 | −152 | −91 | −114 | −110 | −86 | 1.78×10¹⁸ |
| 600 | 10¹⁷ | −0.501 | −968 | −924 | −941 | −939 | −925 | 1.32×10¹⁴ |
| 600 | 3×10¹⁷ | −0.444 | −874 | −830 | −847 | −844 | −831 | 3.96×10¹⁴ |
| 600 | 10¹⁸ | −0.382 | −770 | −726 | −743 | −740 | −727 | 1.32×10¹⁵ |
| 600 | 3×10¹⁸ | −0.325 | −675 | −631 | −648 | −646 | −632 | 3.96×10¹⁵ |
| 600 | 10¹⁹ | −0.263 | −571 | −527 | −544 | −542 | −528 | 1.32×10¹⁶ |
| 600 | 3×10¹⁹ | −0.206 | −477 | −432 | −450 | −447 | −434 | 3.94×10¹⁶ |
| 600 | 10²⁰ | −0.143 | −373 | −328 | −345 | −343 | −330 | 1.29×10¹⁷ |
| 600 | 3×10²⁰ | −0.083 | −277 | −231 | −249 | −247 | −235 | 3.72×10¹⁷ |
| 600 | 10²¹ | −0.012 | −168 | −119 | −140 | −137 | −129 | 1.07×10¹⁸ |
| 900 | 10¹⁷ | −0.784 | −968 | −940 | −953 | −951 | −932 | 8.96×10¹³ |
| 900 | 3×10¹⁷ | −0.699 | −880 | −846 | −858 | −858 | −849 | 2.69×10¹⁴ |
| 900 | 10¹⁸ | −0.605 | −777 | −742 | −754 | −754 | −747 | 8.95×10¹⁴ |
| 900 | 3×10¹⁸ | −0.520 | −683 | −647 | −660 | −659 | −653 | 2.68×10¹⁵ |
| 900 | 10¹⁹ | −0.427 | −579 | −543 | −556 | −556 | −549 | 8.93×10¹⁵ |
| 900 | 3×10¹⁹ | −0.341 | −484 | −448 | −461 | −461 | −454 | 2.67×10¹⁶ |
| 900 | 10²⁰ | −0.247 | −380 | −344 | −357 | −356 | −350 | 8.80×10¹⁶ |
| 900 | 3×10²⁰ | −0.159 | −283 | −247 | −260 | −260 | −254 | 2.55×10¹⁷ |
| 900 | 10²¹ | −0.054 | −173 | −136 | −149 | −149 | −145 | 7.47×10¹⁷ |

With four different tenths of the k-points left out of the fit, the mean S at 300 K and 10¹⁹ electrons per cm³ is −503.9, −504.2, −503.6 and −504.6.

### Limits

The error bar on a Seebeck coefficient from the bands alone is its largest change when a tenth of the k-points is left out of the fit. That covers the sampling alone, and not the functional or the model. Along [0 1 0] and (0.00, −0.01, 1.00) the holes' mass is over 3, so their motion that way would be by hopping, and band transport's values along it aren't to be believed. Two of the electrons' bands meet within 0.1 eV of the edge. The series rounds such a crossing, which can move the mass by more than its error bar. Spin–orbit coupling is left out of S2, though heavy elements make up much of a band edge in the run that relaxed the cell, so that side's mass is uncertain. No power factor is given for holes. It would need the static permittivity and the elastic constants of this cell from DFT. No power factor is given for electrons. The electrons' conductivity mass is over 3 electron masses, so they would go only about an atomic spacing between collisions, and band transport doesn't describe them. The electrons are so heavy that they may hop, and the Seebeck coefficient of a band then doesn't apply. The bands are taken as rigid, and as they are at 0 K. Whether the crystal can be doped so far, or survives these temperatures, isn't decided here.
